# Simulated properties of Ti2Sn3S7O28, polymorph F2

The nominal charges in Ti2Sn3S7O28 are Ti +4, Sn +2, S +6 and O -2. A structure search gave the polymorphs and their orderings their names. “The learned potential” is the interatomic potential of that search. Our DFT code, like VASP, is a plane-wave DFT code. These logs supplement a report on the compound, whose other calculations supply the inputs that aren't derived here.

F2-1, one ordering of polymorph F2, as relaxed in r²SCAN+rVV10 with no U, in fractional coordinates:
P1; a 4.915, b 9.363, c 11.989, α 93.9, β 97.0, γ 92.4
Ti 0.075 0.439 0.725
Ti 0.650 0.636 0.380
Sn 0.895 0.573 0.123
Sn 0.781 0.176 0.496
Sn 0.784 0.947 0.848
S 0.127 0.836 0.317
S 0.902 0.295 0.953
S 0.584 0.647 0.658
S 0.311 0.121 0.704
S 0.364 0.657 0.958
S 0.143 0.419 0.356
S 0.462 0.088 0.152
O 0.179 0.274 0.997
O 0.685 0.668 0.549
O 0.211 0.984 0.321
O 0.875 0.815 0.373
O 0.487 0.780 0.704
O 0.724 0.162 0.936
O 0.239 0.579 0.047
O 0.073 0.274 0.383
O 0.163 0.096 0.589
O 0.185 0.035 0.784
O 0.433 0.453 0.401
O 0.252 0.794 0.941
O 0.826 0.604 0.735
O 0.337 0.752 0.381
O 0.880 0.365 0.844
O 0.361 0.533 0.640
O 0.755 0.390 0.032
O 0.081 0.769 0.199
O 0.104 0.434 0.233
O 0.598 0.080 0.700
O 0.666 0.681 0.003
O 0.977 0.523 0.413
O 0.343 0.558 0.858
O 0.320 0.275 0.742
O 0.883 0.357 0.608
O 0.633 0.593 0.236
O 0.554 0.212 0.227
O 0.655 0.977 0.144
Ti has 6 O at 1.71–2.15 Å; Sn has 3 to 6 O at 1.97–2.53 Å; S has 2 or 4 O at 1.42–1.52 Å.
By those neighbours, no two Ti share an anion; no two Sn share an anion; no two S share an anion. All the bonds between cations and anions together form isolated groups and a three-dimensional network.

A calculation below may use another cell or other axes, or relax the structure again.

## Charges and bonding of Ti2Sn3S7O28 in polymorph F2

Values are for ordering F2-1 (P1) alone. It stands for 100% of this polymorph's weight at 300 K, which includes any orderings that have no DFT of their own.

Bader's analysis divides space at the surfaces across which the electron density has no gradient, so that each nucleus has a basin. The basins were found in the density of all electrons, rebuilt from the projector-augmented waves, with the weights of Yu and Trinkle in critic2. The smooth valence density was then added up in them, since a grid can't resolve the cusps at the nuclei.

The cell has 40 atoms, and these vectors in Å, which fix the axes x, y and z and all fractional coordinates: a₁ = (4.9146, -0.0066, -0.0049); a₂ = (-0.3740, 9.3553, 0.0069); a₃ = (-1.4465, -0.8722, 11.8692). The density is that of r²SCAN+rVV10 in VASP at 600 eV, on a 4×2×2 mesh of k-points, and is tabulated on a grid of 72×144×180 points.

```
       N       E                     dE             d eps       ncg     rms          rms(c)
DAV:   1    -0.388128814038E+03   -0.38813E+03   -0.75456E+00  8272   0.364E+01    0.475E+00
DAV:   2    -0.387825411164E+03    0.30340E+00   -0.14879E+00  8096   0.189E+01    0.297E+00
DAV:   3    -0.387767474504E+03    0.57937E-01   -0.30426E-01  8200   0.765E+00    0.194E+00
DAV:   4    -0.387772812307E+03   -0.53378E-02   -0.12871E-01  8352   0.478E+00    0.615E-01
DAV:   5    -0.387773787763E+03   -0.97546E-03   -0.35735E-02  8272   0.229E+00    0.388E-01
DAV:   6    -0.387774457267E+03   -0.66950E-03   -0.84061E-03  8352   0.113E+00    0.136E-01
DAV:   7    -0.387774603006E+03   -0.14574E-03   -0.23302E-03  8352   0.553E-01    0.119E-01
DAV:   8    -0.387774647151E+03   -0.44145E-04   -0.73236E-04  7552   0.292E-01    0.564E-02
DAV:   9    -0.387774632130E+03    0.15021E-04   -0.30776E-04  6840   0.176E-01    0.144E-02
DAV:  10    -0.387774648213E+03   -0.16082E-04   -0.79993E-05  4720   0.110E-01    0.995E-03
DAV:  11    -0.387774642440E+03    0.57723E-05   -0.26070E-05  3832   0.775E-02
   1 F= -.38777464E+03 E0= -.38777464E+03  d E =-.154585E-19
```

This is critic2's table, with the atoms in order of atomic number. Volumes are in bohr³, each of 0.14818 Å³. The last column has the valence electrons in each basin, and the columns cp, ncp and mult, which label the sites, aren't used. Nor are Pop and Lap, the sums of the whole density and its Laplacian, which the cusps spoil.

```
* Integrated atomic properties
# Integrable properties 1 to 4
# Id   cp   ncp   Name  Z   mult     Volume            Pop             Lap          electrons
  1    1    1      O    8   --   1.13739457E+02  9.28629681E+00  2.87599148E-01  7.31119307E+00
  2    2    2      O    8   --   1.12313738E+02  9.34901786E+00 -2.57367588E-02  7.34832351E+00
  3    3    3      O    8   --   1.18123794E+02  9.30560818E+00 -4.86168121E-01  7.30556959E+00
  4    4    4      O    8   --   1.09406193E+02  9.35515817E+00 -4.89964268E-01  7.31587021E+00
  5    5    5      O    8   --   1.22960306E+02  9.38898017E+00  1.07839140E-01  7.34527997E+00
  6    6    6      O    8   --   1.02137491E+02  9.33397784E+00 -3.66138325E-02  7.34863443E+00
  7    7    7      O    8   --   8.81957038E+01  9.32461798E+00 -1.09297364E-01  7.34198070E+00
  8    8    8      O    8   --   1.06332206E+02  9.34213607E+00 -7.86281117E-02  7.34520148E+00
  9    9    9      O    8   --   1.19955545E+02  9.40239745E+00 -1.06929713E-01  7.34843532E+00
  10   10   10     O    8   --   1.09193426E+02  9.40052871E+00  3.40706965E-02  7.36234460E+00
  11   11   11     O    8   --   9.24685575E+01  9.35122289E+00 -3.54686825E-01  7.32064434E+00
  12   12   12     O    8   --   1.18664066E+02  9.35700282E+00  4.16105189E-02  7.34478439E+00
  13   13   13     O    8   --   1.00461348E+02  9.30753136E+00  2.78596669E-02  7.31764850E+00
  14   14   14     O    8   --   1.01020333E+02  9.30177208E+00  2.14402274E-02  7.31516114E+00
  15   15   15     O    8   --   9.29635555E+01  9.29458593E+00  1.17450766E-02  7.31730608E+00
  16   16   16     O    8   --   9.93335125E+01  9.35562682E+00 -1.08477290E-01  7.31515496E+00
  17   17   17     O    8   --   9.55231987E+01  9.29747469E+00  4.69403945E-03  7.30385504E+00
  18   18   18     O    8   --   9.99642566E+01  9.37486576E+00 -5.17518842E-01  7.32349670E+00
  19   19   19     O    8   --   9.81952826E+01  9.30113390E+00 -1.30244998E-02  7.32978717E+00
  20   20   20     O    8   --   1.01146737E+02  9.36688584E+00 -2.57397271E-01  7.34927957E+00
  21   21   21     O    8   --   9.83840220E+01  9.34703392E+00 -2.53974098E-01  7.31858939E+00
  22   22   22     O    8   --   8.81400231E+01  9.28747428E+00 -2.55012835E-02  7.32490773E+00
  23   23   23     O    8   --   9.30835309E+01  9.30999970E+00  2.89290278E-02  7.35169837E+00
  24   24   24     O    8   --   9.45083321E+01  9.30718185E+00 -9.91204031E-03  7.32298762E+00
  25   25   25     O    8   --   1.01768692E+02  8.98935767E+00  4.00556893E-02  7.04359930E+00
  26   26   26     O    8   --   9.66907722E+01  9.01450390E+00 -4.87051040E-02  7.06572250E+00
  27   27   27     O    8   --   1.23094964E+02  9.21376744E+00 -1.59568672E-01  7.20851380E+00
  28   28   28     O    8   --   1.33440487E+02  9.24045206E+00 -1.10896845E-02  7.21326044E+00
  29   29   29     S    16  --   2.55324034E+01  1.23372966E+01  1.32557917E+00  2.09442846E+00
  30   30   30     S    16  --   2.56032506E+01  1.17838314E+01 -2.02533573E-01  2.12012463E+00
  31   31   31     S    16  --   2.50414682E+01  1.19724521E+01  1.77385515E-01  2.08958614E+00
  32   32   32     S    16  --   2.53708477E+01  1.16422945E+01  2.78083984E-01  2.11674631E+00
  33   33   33     S    16  --   2.55377180E+01  1.16811168E+01  2.40355600E-01  2.10319232E+00
  34   34   34     S    16  --   2.45898319E+01  1.20904555E+01  5.57013279E-01  2.07394117E+00
  35   35   35     S    16  --   1.06800888E+02  1.32136015E+01 -6.16123479E-02  3.60303970E+00
  36   36   36     Ti   22  --   4.91490862E+01  1.87413560E+01 -1.59708180E-02  9.63457424E+00
  37   37   37     Ti   22  --   4.67031104E+01  1.87495574E+01  2.17187909E-02  9.61868429E+00
  38   38   38     Sn   50  --   6.71828023E+01  4.53540091E+01  7.24764496E-02  1.13088630E+01
  39   39   39     Sn   50  --   1.74649749E+02  4.71141099E+01 -1.72195790E-02  1.24139372E+01
  40   40   40     Sn   50  --   1.54833883E+02  4.62130775E+01  1.12074082E-01  1.23636531E+01
------------------------------------------------------------------------------------------------
  Sum                            3.68220457E+03  5.21399751E+02 -9.64534008E-13  2.76000000E+02
```

critic2 took 6.8 s, reading the grids included, with 16 threads (AMD EPYC).

The basins hold 276.000 of the cell's 276 valence electrons, and fill 545.65 of its 545.65 Å³. An atom's charge is the valence count that the calculation gives it, less the electrons N in its basin. Its radius is that of a sphere of the basin's volume.

| Site | Atoms | Fractional position | Valence | N | Charge (e) | Volume (Å³) | Radius (Å) |
| --- | --- | --- | --- | --- | --- | --- | --- |
| Ti1 | 1 | 0.075 0.439 0.725 | 12 | 9.635 | +2.365 | 7.28 | 1.20 |
| Ti2 | 1 | 0.650 0.636 0.380 | 12 | 9.619 | +2.381 | 6.92 | 1.18 |
| Sn1 | 1 | 0.895 0.573 0.123 | 14 | 11.309 | +2.691 | 9.96 | 1.33 |
| Sn2 | 1 | 0.781 0.176 0.496 | 14 | 12.414 | +1.586 | 25.88 | 1.83 |
| Sn3 | 1 | 0.784 0.947 0.848 | 14 | 12.364 | +1.636 | 22.94 | 1.76 |
| S1 | 1 | 0.127 0.836 0.317 | 6 | 2.094 | +3.906 | 3.78 | 0.97 |
| S2 | 1 | 0.902 0.295 0.953 | 6 | 2.120 | +3.880 | 3.79 | 0.97 |
| S3 | 1 | 0.584 0.647 0.658 | 6 | 2.090 | +3.910 | 3.71 | 0.96 |
| S4 | 1 | 0.311 0.121 0.704 | 6 | 2.117 | +3.883 | 3.76 | 0.96 |
| S5 | 1 | 0.364 0.657 0.958 | 6 | 2.103 | +3.897 | 3.78 | 0.97 |
| S6 | 1 | 0.143 0.419 0.356 | 6 | 2.074 | +3.926 | 3.64 | 0.95 |
| S7 | 1 | 0.462 0.088 0.152 | 6 | 3.603 | +2.397 | 15.83 | 1.56 |
| O1 | 1 | 0.179 0.274 0.997 | 6 | 7.311 | -1.311 | 16.85 | 1.59 |
| O2 | 1 | 0.685 0.668 0.549 | 6 | 7.348 | -1.348 | 16.64 | 1.58 |
| O3 | 1 | 0.211 0.984 0.321 | 6 | 7.306 | -1.306 | 17.50 | 1.61 |
| O4 | 1 | 0.875 0.815 0.373 | 6 | 7.316 | -1.316 | 16.21 | 1.57 |
| O5 | 1 | 0.487 0.780 0.704 | 6 | 7.345 | -1.345 | 18.22 | 1.63 |
| O6 | 1 | 0.724 0.162 0.936 | 6 | 7.349 | -1.349 | 15.14 | 1.53 |
| O7 | 1 | 0.239 0.579 0.047 | 6 | 7.342 | -1.342 | 13.07 | 1.46 |
| O8 | 1 | 0.073 0.274 0.383 | 6 | 7.345 | -1.345 | 15.76 | 1.56 |
| O9 | 1 | 0.163 0.096 0.589 | 6 | 7.348 | -1.348 | 17.78 | 1.62 |
| O10 | 1 | 0.185 0.035 0.784 | 6 | 7.362 | -1.362 | 16.18 | 1.57 |
| O11 | 1 | 0.433 0.453 0.401 | 6 | 7.321 | -1.321 | 13.70 | 1.48 |
| O12 | 1 | 0.252 0.794 0.941 | 6 | 7.345 | -1.345 | 17.58 | 1.61 |
| O13 | 1 | 0.826 0.604 0.735 | 6 | 7.318 | -1.318 | 14.89 | 1.53 |
| O14 | 1 | 0.337 0.752 0.381 | 6 | 7.315 | -1.315 | 14.97 | 1.53 |
| O15 | 1 | 0.880 0.365 0.844 | 6 | 7.317 | -1.317 | 13.78 | 1.49 |
| O16 | 1 | 0.361 0.533 0.640 | 6 | 7.315 | -1.315 | 14.72 | 1.52 |
| O17 | 1 | 0.755 0.390 0.032 | 6 | 7.304 | -1.304 | 14.16 | 1.50 |
| O18 | 1 | 0.081 0.769 0.199 | 6 | 7.324 | -1.324 | 14.81 | 1.52 |
| O19 | 1 | 0.104 0.434 0.233 | 6 | 7.330 | -1.330 | 14.55 | 1.51 |
| O20 | 1 | 0.598 0.080 0.700 | 6 | 7.349 | -1.349 | 14.99 | 1.53 |
| O21 | 1 | 0.666 0.681 0.004 | 6 | 7.319 | -1.319 | 14.58 | 1.52 |
| O22 | 1 | 0.977 0.523 0.413 | 6 | 7.325 | -1.325 | 13.06 | 1.46 |
| O23 | 1 | 0.343 0.558 0.858 | 6 | 7.352 | -1.352 | 13.79 | 1.49 |
| O24 | 1 | 0.320 0.275 0.742 | 6 | 7.323 | -1.323 | 14.00 | 1.50 |
| O25 | 1 | 0.883 0.357 0.608 | 6 | 7.044 | -1.044 | 15.08 | 1.53 |
| O26 | 1 | 0.633 0.593 0.236 | 6 | 7.066 | -1.066 | 14.33 | 1.51 |
| O27 | 1 | 0.554 0.212 0.227 | 6 | 7.208 | -1.208 | 18.24 | 1.63 |
| O28 | 1 | 0.655 0.977 0.144 | 6 | 7.213 | -1.213 | 19.77 | 1.68 |

For an error bar the charges were found again in r²SCAN with lighter settings: 500 eV, a 3×2×1 mesh, a grid of 60×120×144 points and no rVV10.

```
* Integrated atomic properties
# Integrable properties 1 to 4
# Id   cp   ncp   Name  Z   mult     Volume            Pop             Lap          electrons
  1    1    1      O    8   --   1.13728655E+02  9.26646431E+00 -7.46787618E-01  7.30094253E+00
  2    2    2      O    8   --   1.11768603E+02  9.54985149E+00 -1.64418719E-01  7.33780152E+00
  3    3    3      O    8   --   1.18023988E+02  9.29678505E+00 -5.38224885E-02  7.29539604E+00
  4    4    4      O    8   --   1.09603341E+02  9.24985141E+00 -7.44480485E-02  7.30973741E+00
  5    5    5      O    8   --   1.22833227E+02  9.26482397E+00 -5.17594912E-01  7.33683454E+00
  6    6    6      O    8   --   1.02029319E+02  9.25740949E+00 -5.37482500E-02  7.34085163E+00
  7    7    7      O    8   --   8.79583203E+01  9.25783911E+00  4.73567663E-02  7.33440849E+00
  8    8    8      O    8   --   1.06459423E+02  9.36718170E+00 -1.26628210E-01  7.33761697E+00
  9    9    9      O    8   --   1.19626321E+02  9.30416218E+00 -1.41150899E-01  7.33823841E+00
  10   10   10     O    8   --   1.09239996E+02  9.50611333E+00 -2.06058683E-01  7.35397740E+00
  11   11   11     O    8   --   9.25597637E+01  9.29951396E+00 -8.45188689E-02  7.31338049E+00
  12   12   12     O    8   --   1.18569951E+02  9.31380156E+00 -3.75910776E-01  7.33692672E+00
  13   13   13     O    8   --   1.00723784E+02  9.23720552E+00 -4.27138786E-02  7.31128766E+00
  14   14   14     O    8   --   1.01000363E+02  9.42620413E+00 -6.80916500E-03  7.30892191E+00
  15   15   15     O    8   --   9.26794258E+01  9.27743983E+00 -2.26937398E-01  7.30789399E+00
  16   16   16     O    8   --   9.93746251E+01  9.35188591E+00 -1.14184821E-01  7.30886555E+00
  17   17   17     O    8   --   9.53556872E+01  9.23610072E+00 -3.87932809E-02  7.29656616E+00
  18   18   18     O    8   --   9.96533918E+01  9.28372585E+00 -1.24757770E-01  7.31346873E+00
  19   19   19     O    8   --   9.77927750E+01  9.28791865E+00 -1.11150597E-01  7.31771021E+00
  20   20   20     O    8   --   1.01195082E+02  9.36574059E+00 -1.47450061E-02  7.34199423E+00
  21   21   21     O    8   --   9.83695515E+01  9.27398111E+00 -1.11212083E+00  7.31196797E+00
  22   22   22     O    8   --   8.81498291E+01  9.24464005E+00 -3.62875166E-02  7.31888559E+00
  23   23   23     O    8   --   9.26820285E+01  9.27138882E+00 -5.71571714E-02  7.34065959E+00
  24   24   24     O    8   --   9.46014929E+01  9.44419156E+00 -4.93500387E-02  7.31588010E+00
  25   25   25     O    8   --   1.01605607E+02  9.03075327E+00  7.79949279E-02  7.03931806E+00
  26   26   26     O    8   --   9.65995802E+01  9.27176004E+00  4.86494609E-01  7.06185965E+00
  27   27   27     O    8   --   1.22908741E+02  9.12910674E+00 -2.96159507E-01  7.20003558E+00
  28   28   28     O    8   --   1.33548539E+02  9.15833232E+00 -5.41591134E-01  7.20648613E+00
  29   29   29     S    16  --   2.59852581E+01  1.14224837E+01  2.13156806E-01  2.12699906E+00
  30   30   30     S    16  --   2.60453465E+01  1.21120883E+01  1.02841791E+00  2.15357690E+00
  31   31   31     S    16  --   2.53845116E+01  1.22106590E+01  3.34346704E-01  2.12150318E+00
  32   32   32     S    16  --   2.57378353E+01  1.13712239E+01  4.00762704E-01  2.15014244E+00
  33   33   33     S    16  --   2.59328101E+01  1.37493524E+01  1.74583622E+00  2.13515608E+00
  34   34   34     S    16  --   2.49970806E+01  1.14648470E+01  5.17085340E-01  2.10700993E+00
  35   35   35     S    16  --   1.06846428E+02  1.33894622E+01  1.75834985E-01  3.61879560E+00
  36   36   36     Ti   22  --   4.92911198E+01  1.83618006E+01 -6.00984259E-04  9.63925945E+00
  37   37   37     Ti   22  --   4.68070070E+01  1.96288634E+01  4.16920462E-01  9.62287331E+00
  38   38   38     Sn   50  --   6.73781836E+01  4.59751679E+01 -9.47202373E-01  1.13106478E+01
  39   39   39     Sn   50  --   1.74264307E+02  4.69921049E+01  1.85357164E-02  1.24125162E+01
  40   40   40     Sn   50  --   1.54893272E+02  4.93208308E+01  8.02905796E-01  1.23636046E+01
------------------------------------------------------------------------------------------------
  Sum                            3.68220457E+03  5.26223057E+02  6.04116757E-12  2.75999998E+02
```

critic2 took 4.8 s, reading the grids included, with 16 threads (Intel(R) Xeon(R) Processor).

Then they were found with those settings in the hybrid HSE06.

```
       N       E                     dE             d eps       ncg     rms          rms(c)
DAV:   1    -0.335777996812E+03   -0.33578E+03   -0.51264E+00  2332   0.248E+01    0.185E+00
DAV:   2    -0.335791405614E+03   -0.13409E-01   -0.59812E-01  2432   0.804E+00    0.139E+00
DAV:   3    -0.335789030892E+03    0.23747E-02   -0.14543E-01  2392   0.431E+00    0.112E+00
DAV:   4    -0.335795165194E+03   -0.61343E-02   -0.42334E-02  2256   0.254E+00    0.899E-01
DAV:   5    -0.335795765100E+03   -0.59991E-03   -0.16853E-02  1936   0.143E+00    0.656E-01
DAV:   6    -0.335796501311E+03   -0.73621E-03   -0.67920E-03  1444   0.100E+00    0.488E-01
DAV:   7    -0.335796830636E+03   -0.32933E-03   -0.19255E-03   936   0.674E-01    0.366E-01
DAV:   8    -0.335796913075E+03   -0.82439E-04   -0.82411E-04   780   0.561E-01    0.276E-01
DAV:   9    -0.335796986993E+03   -0.73918E-04   -0.71053E-04   768   0.502E-01    0.208E-01
DAV:  10    -0.335797057113E+03   -0.70119E-04   -0.63301E-04   760   0.456E-01    0.157E-01
DAV:  11    -0.335797114981E+03   -0.57868E-04   -0.52738E-04   756   0.439E-01    0.118E-01
DAV:  12    -0.335797168789E+03   -0.53808E-04   -0.48003E-04   740   0.398E-01    0.892E-02
DAV:  13    -0.335797216796E+03   -0.48007E-04   -0.43103E-04   740   0.396E-01    0.672E-02
DAV:  14    -0.335797260312E+03   -0.43515E-04   -0.38879E-04   716   0.360E-01
   1 F= -.33579726E+03 E0= -.33579726E+03  d E =-.443177E-14
```

```
* Integrated atomic properties
# Integrable properties 1 to 4
# Id   cp   ncp   Name  Z   mult     Volume            Pop             Lap          electrons
  1    1    1      O    8   --   1.14055583E+02  9.27566068E+00 -7.28109094E-01  7.30966441E+00
  2    2    2      O    8   --   1.11990412E+02  9.56274911E+00 -1.99211692E-01  7.35041849E+00
  3    3    3      O    8   --   1.18360653E+02  9.30764021E+00 -5.77191836E-02  7.30632901E+00
  4    4    4      O    8   --   1.09796939E+02  9.26377788E+00 -6.99014744E-02  7.32368591E+00
  5    5    5      O    8   --   1.23176964E+02  9.27468705E+00 -5.25695818E-01  7.34610679E+00
  6    6    6      O    8   --   1.02219236E+02  9.26627212E+00 -5.68977707E-02  7.34918161E+00
  7    7    7      O    8   --   8.79735127E+01  9.26163826E+00  5.11857075E-02  7.33800668E+00
  8    8    8      O    8   --   1.06600635E+02  9.37390682E+00 -1.33188979E-01  7.34428395E+00
  9    9    9      O    8   --   1.20006653E+02  9.31313249E+00 -1.43965954E-01  7.34670669E+00
  10   10   10     O    8   --   1.09466473E+02  9.51489550E+00 -2.30568553E-01  7.36218478E+00
  11   11   11     O    8   --   9.27240407E+01  9.31147752E+00 -7.36500673E-02  7.32521746E+00
  12   12   12     O    8   --   1.19008086E+02  9.32288998E+00 -3.72349444E-01  7.34579520E+00
  13   13   13     O    8   --   1.00943829E+02  9.25205001E+00 -2.91472680E-02  7.32563496E+00
  14   14   14     O    8   --   1.01200065E+02  9.44162993E+00 -1.12622175E-02  7.32434639E+00
  15   15   15     O    8   --   9.28583798E+01  9.29296084E+00 -2.35612859E-01  7.32277011E+00
  16   16   16     O    8   --   9.95296975E+01  9.36667352E+00 -1.09952981E-01  7.32312166E+00
  17   17   17     O    8   --   9.53851930E+01  9.24148355E+00 -4.92314593E-02  7.30155693E+00
  18   18   18     O    8   --   9.97917318E+01  9.29080400E+00 -1.26939288E-01  7.32056082E+00
  19   19   19     O    8   --   9.78848621E+01  9.29402843E+00 -1.04369678E-01  7.32365409E+00
  20   20   20     O    8   --   1.01421933E+02  9.37490752E+00 -2.77115636E-02  7.35047312E+00
  21   21   21     O    8   --   9.85226080E+01  9.27934362E+00 -1.13091832E+00  7.31716788E+00
  22   22   22     O    8   --   8.82367056E+01  9.25847000E+00 -3.81056035E-02  7.33245432E+00
  23   23   23     O    8   --   9.27477362E+01  9.28095574E+00 -6.32861365E-02  7.34973505E+00
  24   24   24     O    8   --   9.47449821E+01  9.45777535E+00 -5.14880148E-02  7.32885216E+00
  25   25   25     O    8   --   1.01925415E+02  9.05159952E+00  9.44667335E-02  7.06038309E+00
  26   26   26     O    8   --   9.68524765E+01  9.29173769E+00  4.81719879E-01  7.08244176E+00
  27   27   27     O    8   --   1.23597500E+02  9.14478735E+00 -2.74644208E-01  7.21567245E+00
  28   28   28     O    8   --   1.34456905E+02  9.17428520E+00 -1.90470937E-01  7.22261824E+00
  29   29   29     S    16  --   2.56517462E+01  1.14105479E+01  2.11009081E-01  2.11556169E+00
  30   30   30     S    16  --   2.57167730E+01  1.20997739E+01  1.03504271E+00  2.14161544E+00
  31   31   31     S    16  --   2.50869975E+01  1.21995349E+01  3.40464565E-01  2.11072090E+00
  32   32   32     S    16  --   2.54255684E+01  1.13601349E+01  4.03194916E-01  2.13939733E+00
  33   33   33     S    16  --   2.56235064E+01  1.37381294E+01  1.75811091E+00  2.12439857E+00
  34   34   34     S    16  --   2.47154914E+01  1.14537778E+01  5.17901861E-01  2.09641338E+00
  35   35   35     S    16  --   1.05515199E+02  1.33532800E+01  1.78820030E-01  3.58380955E+00
  36   36   36     Ti   22  --   4.87450994E+01  1.82888834E+01 -1.21182762E-03  9.56653692E+00
  37   37   37     Ti   22  --   4.62810845E+01  1.95513736E+01  4.20738139E-01  9.54572920E+00
  38   38   38     Sn   50  --   6.70004288E+01  4.59593530E+01 -9.32586389E-01  1.12954754E+01
  39   39   39     Sn   50  --   1.73321396E+02  4.69703334E+01  1.03140776E-02  1.23921705E+01
  40   40   40     Sn   50  --   1.53642073E+02  4.92957943E+01  4.65228176E-01  1.23391449E+01
------------------------------------------------------------------------------------------------
  Sum                            3.68220457E+03  5.26223136E+02 -3.99835720E-12  2.75999998E+02
```

The error bar is the root of the sum of the squares of the two changes in each element's mean. It covers the settings and the choice between these two functionals, and not the choice of how to divide space.

| Element | First run (e) | Lighter settings (e) | HSE06 (e) | ± |
| --- | --- | --- | --- | --- |
| Ti | +2.373 | +2.369 | +2.444 | 0.075 |
| Sn | +1.971 | +1.971 | +1.991 | 0.020 |
| S | +3.686 | +3.655 | +3.670 | 0.034 |
| O | -1.302 | -1.294 | -1.305 | 0.014 |

Hirshfeld's rule divides space otherwise. It shares the density at each point among the atoms in proportion to their free, neutral densities, and usually gives smaller charges. Here it was applied to the smooth valence density of the first run.

```
* Integrated atomic properties
# Integrable properties 1 to 4
# Id   cp   ncp   Name  Z   mult     Volume            Pop             Lap          electrons
  1    1    1      O    8   --   8.04203580E+01  8.24018319E+00 -1.80417902E+00  6.25479061E+00
  2    2    2      O    8   --   6.92473726E+01  8.23754312E+00 -2.30999475E+00  6.22908907E+00
  3    3    3      O    8   --   8.15485045E+01  8.24269420E+00 -1.87538404E+00  6.23226191E+00
  4    4    4      O    8   --   7.00685837E+01  8.26792204E+00 -2.27980774E+00  6.22147541E+00
  5    5    5      O    8   --   7.93449218E+01  8.29938667E+00 -2.09466662E+00  6.24598056E+00
  6    6    6      O    8   --   6.76773870E+01  8.23911357E+00 -2.24704796E+00  6.24404130E+00
  7    7    7      O    8   --   5.85642534E+01  8.20785761E+00 -2.38858566E+00  6.21489005E+00
  8    8    8      O    8   --   7.05395858E+01  8.21770536E+00 -2.20954219E+00  6.21037919E+00
  9    9    9      O    8   --   7.51520758E+01  8.29650133E+00 -2.32597052E+00  6.23287278E+00
  10   10   10     O    8   --   6.87479287E+01  8.28339872E+00 -2.31723048E+00  6.23575402E+00
  11   11   11     O    8   --   6.18761825E+01  8.25274071E+00 -2.30553661E+00  6.21452637E+00
  12   12   12     O    8   --   7.86839550E+01  8.27170973E+00 -2.01715832E+00  6.24956782E+00
  13   13   13     O    8   --   6.52728459E+01  8.22660989E+00 -2.30104370E+00  6.22976394E+00
  14   14   14     O    8   --   6.45405591E+01  8.21847365E+00 -2.31678398E+00  6.22503202E+00
  15   15   15     O    8   --   6.13042569E+01  8.21692842E+00 -2.29059445E+00  6.23266946E+00
  16   16   16     O    8   --   6.44686736E+01  8.26580248E+00 -2.31214399E+00  6.21809604E+00
  17   17   17     O    8   --   6.49657101E+01  8.22347979E+00 -2.27538445E+00  6.22005773E+00
  18   18   18     O    8   --   6.68963215E+01  8.27207392E+00 -2.31591269E+00  6.21081790E+00
  19   19   19     O    8   --   6.59646145E+01  8.17977062E+00 -2.31080320E+00  6.19816795E+00
  20   20   20     O    8   --   6.57200594E+01  8.25898675E+00 -2.33084311E+00  6.23211398E+00
  21   21   21     O    8   --   6.48683698E+01  8.26095800E+00 -2.35851785E+00  6.22271720E+00
  22   22   22     O    8   --   5.87909174E+01  8.18195897E+00 -2.32523125E+00  6.21218476E+00
  23   23   23     O    8   --   6.20735014E+01  8.19261595E+00 -2.28112803E+00  6.22595844E+00
  24   24   24     O    8   --   6.22909563E+01  8.20870542E+00 -2.28522196E+00  6.21684931E+00
  25   25   25     O    8   --   6.50616317E+01  8.28845212E+00 -1.89392216E+00  6.34063535E+00
  26   26   26     O    8   --   6.30783179E+01  8.28720468E+00 -1.90586802E+00  6.33554442E+00
  27   27   27     O    8   --   8.56365142E+01  8.21271978E+00 -1.81397145E+00  6.19785977E+00
  28   28   28     O    8   --   9.24165879E+01  8.24479066E+00 -1.77839570E+00  6.20811187E+00
  29   29   29     S    16  --   1.06842028E+02  1.57034825E+01  5.62345847E+00  5.49631842E+00
  30   30   30     S    16  --   1.01907726E+02  1.51511560E+01  5.68507794E+00  5.52195792E+00
  31   31   31     S    16  --   1.05538588E+02  1.53367480E+01  5.66186970E+00  5.48943379E+00
  32   32   32     S    16  --   1.00766853E+02  1.49978263E+01  5.64832470E+00  5.50708869E+00
  33   33   33     S    16  --   9.91825071E+01  1.50491624E+01  5.68991695E+00  5.50603217E+00
  34   34   34     S    16  --   9.63898379E+01  1.54590118E+01  5.62387527E+00  5.47870778E+00
  35   35   35     S    16  --   1.71130772E+02  1.51729218E+01  3.47907253E+00  5.58171740E+00
  36   36   36     Ti   22  --   1.51654933E+02  2.05354926E+01  5.61485127E+00  1.14207515E+01
  37   37   37     Ti   22  --   1.52221235E+02  2.05640465E+01  5.64988202E+00  1.14238244E+01
  38   38   38     Sn   50  --   1.61808626E+02  4.72852029E+01  5.63459187E+00  1.32550974E+01
  39   39   39     Sn   50  --   2.56282215E+02  4.81118124E+01  3.35023794E+00  1.34166650E+01
  40   40   40     Sn   50  --   2.43258303E+02  4.72365998E+01  3.60971123E+00  1.33901967E+01
------------------------------------------------------------------------------------------------
  Sum                            3.68220457E+03  5.21399751E+02  7.51434470E-11  2.76000000E+02
```

critic2 took 11.1 s, reading the grids included, with 16 threads (AMD EPYC).

| Element | Valence | Mean N | Hirshfeld charge (e) | Bader charge (e) |
| --- | --- | --- | --- | --- |
| Ti | 12 | 11.422 | +0.578 | +2.373 |
| Sn | 14 | 13.354 | +0.646 | +1.971 |
| S | 6 | 5.512 | +0.488 | +3.686 |
| O | 6 | 6.233 | -0.233 | -1.302 |

The nominal charges are oxidation states that were assumed with the composition, and not calculated, so they need not be this structure's. Against them the mean Bader charges are Ti +2.37 for +4 (59%), Sn +1.97 for +2 (99%), S +3.69 for +6 (61%) and O -1.30 for -2 (65%).

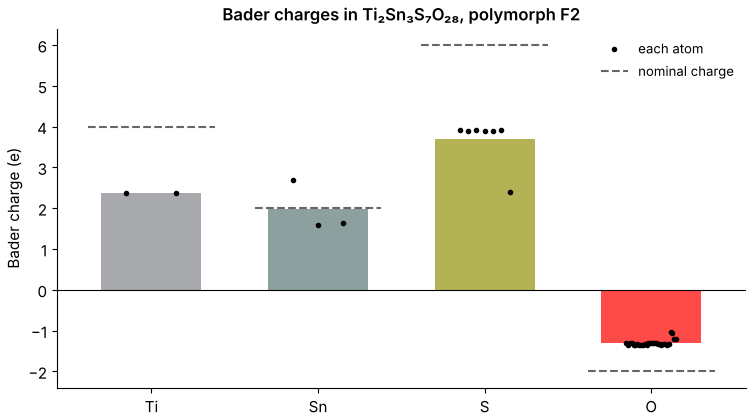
The Bader charge of each atom (dots) and each element's mean (bars), with the assumed nominal charges (dashed).

Neighbours are pairs with no third atom in the sphere that they span, and within 1.2 times either atom's nearest distance, with each distance scaled by the two covalent radii. A contact with under a fifth of the density of the densest one between the same elements is left out, as is one whose line dips twice. Along each pair's straight line the density of all electrons was interpolated, and its least value found. That lies close to the bond critical point of an unbent bond. It is low where closed shells touch, and higher where electrons are shared. Its place divides the distance into two radii.

| Pair | Distance (Å) | In the cell | Least density (e/Å³) | First radius (Å) | Second radius (Å) |
| --- | --- | --- | --- | --- | --- |
| S1–O3 | 1.424 | 1 | 2.327 | 0.57 | 0.85 |
| S2–O1 | 1.424 | 1 | 2.319 | 0.57 | 0.85 |
| S5–O12 | 1.435 | 1 | 2.267 | 0.57 | 0.86 |
| S7–O27 | 1.440 | 1 | 2.158 | 0.58 | 0.86 |
| S7–O28 | 1.442 | 1 | 2.154 | 0.58 | 0.87 |
| S3–O5 | 1.447 | 1 | 2.223 | 0.58 | 0.87 |
| S6–O8 | 1.451 | 1 | 2.191 | 0.58 | 0.87 |
| S5–O23 | 1.456 | 1 | 2.158 | 0.58 | 0.87 |
| S4–O10 | 1.471 | 1 | 2.098 | 0.59 | 0.88 |
| S3–O2 | 1.473 | 1 | 2.076 | 0.59 | 0.88 |
| S2–O6 | 1.476 | 1 | 2.084 | 0.59 | 0.89 |
| S6–O11 | 1.479 | 1 | 2.078 | 0.59 | 0.89 |
| S4–O9 | 1.480 | 1 | 2.058 | 0.59 | 0.89 |
| S6–O19 | 1.481 | 1 | 2.044 | 0.59 | 0.89 |
| S4–O24 | 1.483 | 1 | 2.042 | 0.59 | 0.89 |
| S4–O20 | 1.484 | 1 | 2.067 | 0.59 | 0.89 |
| S6–O22 | 1.484 | 1 | 2.037 | 0.59 | 0.89 |
| S3–O16 | 1.488 | 1 | 2.020 | 0.60 | 0.89 |
| S1–O4 | 1.491 | 1 | 2.019 | 0.60 | 0.89 |
| S1–O18 | 1.493 | 1 | 1.997 | 0.60 | 0.90 |
| S1–O14 | 1.497 | 1 | 1.973 | 0.60 | 0.90 |
| S3–O13 | 1.499 | 1 | 1.992 | 0.60 | 0.90 |
| S2–O15 | 1.500 | 1 | 1.959 | 0.60 | 0.90 |
| S5–O7 | 1.504 | 1 | 1.931 | 0.60 | 0.90 |
| S5–O21 | 1.518 | 1 | 1.910 | 0.61 | 0.91 |
| S2–O17 | 1.520 | 1 | 1.891 | 0.61 | 0.91 |
| Ti1–O25 | 1.710 | 1 | 1.357 | 0.87 | 0.84 |
| Ti2–O26 | 1.743 | 1 | 1.232 | 0.89 | 0.85 |
| Ti2–O14 | 1.921 | 1 | 0.707 | 0.96 | 0.96 |
| Ti1–O15 | 1.959 | 1 | 0.642 | 0.98 | 0.98 |
| Ti2–O22 | 1.971 | 1 | 0.630 | 0.99 | 0.99 |
| Ti2–O4 | 1.984 | 1 | 0.631 | 0.99 | 0.99 |
| Ti1–O24 | 1.996 | 1 | 0.593 | 1.00 | 1.00 |
| Ti1–O13 | 2.013 | 1 | 0.580 | 1.01 | 1.01 |
| Ti2–O2 | 2.014 | 1 | 0.552 | 1.01 | 1.01 |
| Ti2–O11 | 2.020 | 1 | 0.575 | 1.01 | 1.01 |
| Ti1–O16 | 2.040 | 1 | 0.525 | 1.02 | 1.02 |
| Ti1–O23 | 2.155 | 1 | 0.383 | 1.08 | 1.08 |
| Sn1–O26 | 1.974 | 1 | 0.814 | 1.01 | 0.97 |
| Sn1–O7 | 2.022 | 1 | 0.694 | 1.03 | 0.99 |
| Sn1–O17 | 2.025 | 1 | 0.712 | 1.03 | 0.99 |
| Sn1–O21 | 2.061 | 1 | 0.651 | 1.05 | 1.01 |
| Sn2–O25 | 2.098 | 1 | 0.604 | 1.07 | 1.03 |
| Sn1–O18 | 2.112 | 1 | 0.568 | 1.08 | 1.03 |
| Sn1–O19 | 2.125 | 1 | 0.542 | 1.08 | 1.04 |
| Sn2–O9 | 2.243 | 1 | 0.415 | 1.14 | 1.10 |
| Sn3–O6 | 2.253 | 1 | 0.418 | 1.15 | 1.10 |
| Sn2–O8 | 2.297 | 1 | 0.365 | 1.17 | 1.13 |
| Sn3–O10 | 2.335 | 1 | 0.335 | 1.19 | 1.14 |
| Sn3–O20 | 2.341 | 1 | 0.351 | 1.19 | 1.15 |
| Sn3–O5 | 2.526 | 1 | 0.242 | 1.31 | 1.21 |

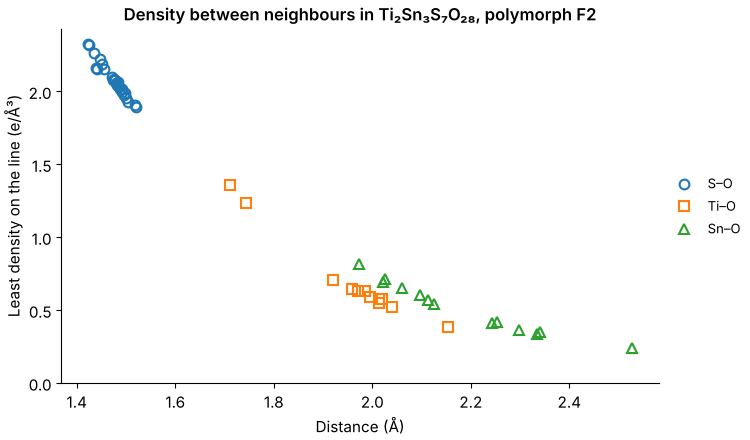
The least electron density on the straight line between each pair of neighbours, against their distance.

This is the density in e/Å³ along the densest contact of each pair of elements, against the share of the way from the first atom to the second.

| Share | S–O, 1.42 Å | Ti–O, 1.71 Å | Sn–O, 1.97 Å |
| --- | --- | --- | --- |
| 0.15 | 55.6 | 20.4 | 35.4 |
| 0.20 | 21.2 | 10.5 | 23 |
| 0.25 | 8.06 | 8 | 13.2 |
| 0.30 | 3.74 | 5.51 | 6.48 |
| 0.35 | 2.54 | 3.52 | 3.1 |
| 0.40 | 2.33 | 2.26 | 1.61 |
| 0.45 | 2.4 | 1.6 | 1 |
| 0.50 | 2.59 | 1.37 | 0.821 |
| 0.55 | 2.85 | 1.43 | 0.861 |
| 0.60 | 3.22 | 1.75 | 1.07 |
| 0.65 | 3.73 | 2.31 | 1.47 |
| 0.70 | 4.39 | 3.17 | 2.12 |
| 0.75 | 5.17 | 4.36 | 3.11 |
| 0.80 | 6.18 | 5.82 | 4.49 |
| 0.85 | 9.78 | 7.88 | 6.23 |

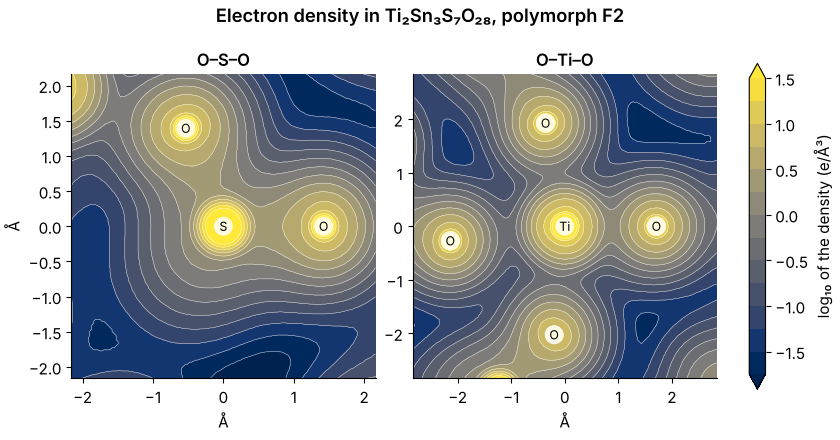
The density of all electrons in planes through O–S–O and O–Ti–O, with contours a quarter of a decade apart. Atoms within 0.35 Å of a plane are labelled.

The electron localisation function, ELF, is near 1 where electrons pair, 0.5 in a uniform gas, and near 0 between closed shells. It was found from the smooth valence orbitals on a grid of 30×56×72 points, so it is only qualitative near a nucleus, and means nothing inside the cores. These are its values along the same lines.

| Share | S–O | Ti–O | Sn–O |
| --- | --- | --- | --- |
| 0.25 | 0.44 | 0.79 | 0.03 |
| 0.30 | 0.60 | 0.77 | 0.09 |
| 0.35 | 0.72 | 0.66 | 0.17 |
| 0.40 | 0.79 | 0.47 | 0.23 |
| 0.45 | 0.82 | 0.30 | 0.26 |
| 0.50 | 0.83 | 0.28 | 0.31 |
| 0.55 | 0.82 | 0.42 | 0.45 |
| 0.60 | 0.80 | 0.63 | 0.64 |
| 0.65 | 0.76 | 0.77 | 0.78 |
| 0.70 | 0.68 | 0.80 | 0.82 |
| 0.75 | 0.57 | 0.77 | 0.80 |

| Pair | Mean ELF where the density is least |
| --- | --- |
| S–O | 0.81 |
| Ti–O | 0.18 |
| Sn–O | 0.22 |

Its maxima above 0.6 that lie over 0.45 Å from every nucleus mark bonding pairs, lone pairs, or the closed outer shell of an anion or a cation. One this close to a heavy atom can lie inside its core. In a void with almost no density the function is unreliable. Those over 0.5 Å beyond the nearest atom's covalent radius aren't listed. This is the highest beside each site.

| Nearest site | ELF | Fractional position | Distance (Å) | Next nearest | Its distance (Å) |
| --- | --- | --- | --- | --- | --- |
| S7 | 0.99 | 0.300 0.071 0.125 | 0.83 | O28 | 1.98 |
| O28 | 0.90 | 0.767 0.982 0.167 | 0.58 | S7 | 1.83 |
| O27 | 0.90 | 0.667 0.214 0.250 | 0.59 | S7 | 1.79 |
| O17 | 0.90 | 0.633 0.393 0.014 | 0.61 | S2 | 1.83 |
| O19 | 0.89 | 0.167 0.393 0.208 | 0.59 | S6 | 1.79 |
| O18 | 0.89 | 0.133 0.804 0.167 | 0.59 | S1 | 1.81 |
| O21 | 0.89 | 0.733 0.714 0.972 | 0.62 | S5 | 1.86 |
| O7 | 0.89 | 0.267 0.518 0.042 | 0.59 | S5 | 1.78 |
| O9 | 0.89 | 0.167 0.036 0.569 | 0.60 | S4 | 1.80 |
| O16 | 0.89 | 0.367 0.500 0.597 | 0.58 | S3 | 1.77 |
| O13 | 0.89 | 0.833 0.643 0.778 | 0.61 | S3 | 1.77 |
| O11 | 0.89 | 0.467 0.429 0.444 | 0.59 | S6 | 1.80 |
| O15 | 0.89 | 0.767 0.357 0.819 | 0.60 | S2 | 1.80 |
| O22 | 0.89 | 0.033 0.536 0.458 | 0.58 | S6 | 1.73 |
| O8 | 0.89 | 0.100 0.232 0.347 | 0.59 | S6 | 1.75 |
| O14 | 0.89 | 0.333 0.768 0.431 | 0.60 | S1 | 1.77 |
| O6 | 0.89 | 0.600 0.161 0.917 | 0.62 | S2 | 1.89 |
| O24 | 0.89 | 0.367 0.286 0.792 | 0.61 | S4 | 1.80 |
| O4 | 0.89 | 0.867 0.857 0.417 | 0.64 | S1 | 1.86 |
| O20 | 0.88 | 0.667 0.125 0.681 | 0.61 | S4 | 1.80 |
| O1 | 0.88 | 0.267 0.321 0.000 | 0.60 | S2 | 1.82 |
| O5 | 0.88 | 0.367 0.786 0.708 | 0.60 | S3 | 1.83 |
| O10 | 0.88 | 0.267 0.018 0.819 | 0.58 | S4 | 1.77 |
| O12 | 0.88 | 0.300 0.839 0.972 | 0.57 | S5 | 1.75 |
| O3 | 0.88 | 0.133 0.018 0.292 | 0.60 | S1 | 1.75 |
| O23 | 0.88 | 0.433 0.518 0.861 | 0.60 | S5 | 1.76 |
| O2 | 0.88 | 0.800 0.696 0.556 | 0.61 | S3 | 1.79 |
| O26 | 0.86 | 0.533 0.571 0.208 | 0.58 | Ti2 | 2.11 |
| O25 | 0.85 | 0.800 0.393 0.583 | 0.60 | Ti1 | 2.05 |
| Ti1 | 0.85 | 0.000 0.411 0.736 | 0.48 | O15 | 1.56 |
| S3 | 0.85 | 0.700 0.625 0.694 | 0.72 | O13 | 0.78 |
| S5 | 0.85 | 0.500 0.661 0.986 | 0.71 | O21 | 0.83 |
| Ti2 | 0.85 | 0.600 0.589 0.375 | 0.49 | O11 | 1.55 |
| S2 | 0.84 | 0.833 0.339 0.986 | 0.68 | O17 | 0.84 |
| S4 | 0.84 | 0.300 0.196 0.722 | 0.73 | O24 | 0.76 |
| S1 | 0.84 | 0.100 0.804 0.264 | 0.68 | O18 | 0.82 |
| S6 | 0.84 | 0.067 0.464 0.389 | 0.71 | O22 | 0.79 |
| Sn2 | 0.82 | 0.633 0.036 0.444 | 1.52 | O3 | 2.41 |
| Sn3 | 0.66 | 0.833 0.893 0.958 | 1.45 | O21 | 2.24 |

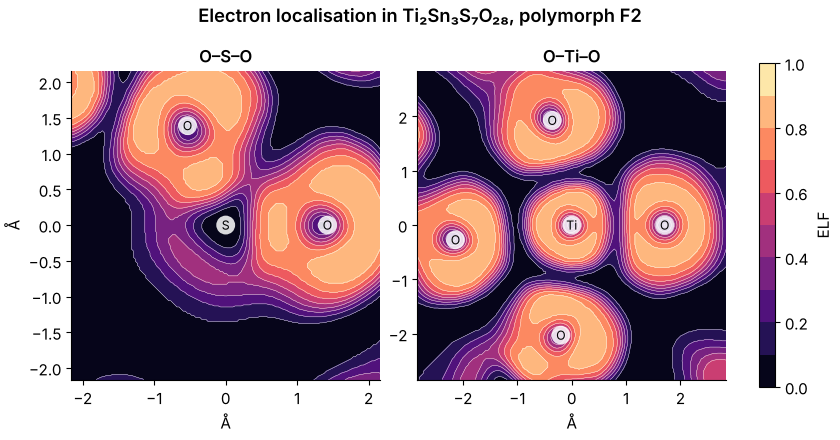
The electron localisation function of the valence electrons in planes through O–S–O and O–Ti–O. Atoms within 0.35 Å of a plane are labelled, and values inside their cores mean nothing. Any specks or ragged edges where the density is low are numerical noise.

VASP averages an electron's electrostatic energy in the smooth density over a small sphere round each nucleus. Between atoms of one element, a lower energy tends to bind the core electrons more tightly. It isn't a core level, which also feels exchange and correlation, and the true shape of the atom's own shells inside its sphere. So calculated core levels can split by more or less. These are VASP's values in eV, with the atoms in order of atomic number.

```
 average (electrostatic) potential at core
       1-120.4599       2-121.5178       3-121.2292       4-122.0230       5-121.0597
       6-121.2234       7-122.0019       8-121.8274       9-121.7099      10-121.5938
      11-122.0328      12-121.0475      13-121.5914      14-122.0992      15-121.4768
      16-121.5996      17-121.6731      18-122.0583      19-122.1298      20-121.6483
      21-121.9350      22-122.1211      23-121.3625      24-121.7306      25-120.8776
      26-121.2498      27-121.2727      28-121.2578      29-146.2259      30-145.6062
      31-145.9194      32-146.1503      33-146.0356      34-146.4811      35-143.7444
      36-107.5350      37-107.8844      38 -83.8664      39 -82.7231      40 -82.7919
```

| Site | Energy at the core (eV) | Below the element's mean (eV) | Madelung potential of the Bader charges (V) | Of the nominal charges (V) |
| --- | --- | --- | --- | --- |
| Ti1 | -107.535 | -0.17 | -26.82 | -44.45 |
| Ti2 | -107.884 | +0.17 | -26.03 | -45.14 |
| Sn1 | -83.866 | +0.74 | -25.68 | -31.97 |
| Sn2 | -82.723 | -0.40 | -16.54 | -22.53 |
| Sn3 | -82.792 | -0.34 | -15.57 | -19.24 |
| S1 | -146.226 | +0.49 | -44.52 | -68.09 |
| S2 | -145.606 | -0.13 | -45.17 | -69.07 |
| S3 | -145.919 | +0.18 | -46.14 | -69.88 |
| S4 | -146.150 | +0.41 | -46.20 | -69.92 |
| S5 | -146.036 | +0.30 | -44.67 | -71.91 |
| S6 | -146.481 | +0.74 | -46.05 | -71.70 |
| S7 | -143.744 | -1.99 | -28.15 | -53.72 |
| O1 | -120.460 | -1.10 | +20.78 | +34.12 |
| O2 | -121.518 | -0.05 | +21.19 | +32.80 |
| O3 | -121.229 | -0.34 | +20.69 | +36.00 |
| O4 | -122.023 | +0.46 | +22.18 | +34.14 |
| O5 | -121.060 | -0.50 | +21.07 | +31.94 |
| O6 | -121.223 | -0.34 | +21.24 | +34.91 |
| O7 | -122.002 | +0.44 | +23.18 | +25.99 |
| O8 | -121.827 | +0.26 | +19.79 | +30.15 |
| O9 | -121.710 | +0.15 | +20.18 | +30.36 |
| O10 | -121.594 | +0.03 | +20.79 | +32.03 |
| O11 | -122.033 | +0.47 | +21.35 | +31.60 |
| O12 | -121.047 | -0.52 | +21.65 | +31.93 |
| O13 | -121.591 | +0.03 | +21.54 | +33.23 |
| O14 | -122.099 | +0.53 | +22.97 | +34.92 |
| O15 | -121.477 | -0.09 | +21.54 | +33.28 |
| O16 | -121.600 | +0.03 | +20.71 | +32.31 |
| O17 | -121.673 | +0.11 | +21.37 | +27.43 |
| O18 | -122.058 | +0.49 | +23.32 | +30.27 |
| O19 | -122.130 | +0.57 | +22.27 | +27.72 |
| O20 | -121.648 | +0.08 | +20.33 | +30.77 |
| O21 | -121.935 | +0.37 | +22.64 | +27.33 |
| O22 | -122.121 | +0.56 | +22.19 | +32.31 |
| O23 | -121.362 | -0.20 | +22.66 | +33.27 |
| O24 | -121.731 | +0.17 | +21.19 | +33.49 |
| O25 | -120.878 | -0.69 | +11.86 | +21.05 |
| O26 | -121.250 | -0.31 | +15.72 | +18.56 |
| O27 | -121.273 | -0.29 | +13.94 | +35.29 |
| O28 | -121.258 | -0.31 | +15.26 | +37.98 |

The Madelung potentials are Ewald sums over point charges at the other nuclei. A higher one binds electrons more tightly, but it leaves out the atom's own charge and the shapes of its neighbours, so it need not follow small shifts. Their energy, E = ½ Σ qV, is -26.62 eV per atom with the Bader charges and -63.77 with the nominal ones.

## Thermal expansion and heat capacity of polymorph F2

The phonons here are calculated in the learned interatomic potential that was used for the structure search.

A harmonic crystal doesn't expand. A real one does because its frequencies change with strain, so that straining it can lower the phonons' free energy at the cost of some elastic energy. Two routes are taken. The first expands to first order about the static structure, which gives every direction. The second finds the least of the free energy over several volumes, which also gives the bulk modulus against temperature, but it keeps the static shape of the cell at each volume. Neither includes the change of frequency that the phonons' own amplitudes bring.

Polymorph F2's values are those of ordering F2-1 (P1, 40 atoms) alone. It stands for 100% of the weight at 300 K, which is its own and that of any other orderings that weren't calculated and are assigned to it. It is periodic, so disorder among the sites isn't included.

### Polymorph F2

The ordering (P1, 40 atoms) was taken from DFT and relaxed again in the learned potential, since phonons need a structure at rest in the forces that are used. Its volume went from 13.641 to 13.695 Å³ per atom, a change of 0.4%, and the furthest that an atom moved within the cell was 0.090 Å. The conventional cell is then a = 4.936, b = 9.381 and c = 11.958 Å, with α = 94.0°, β = 96.9° and γ = 92.2°.

The force constants come from moving each of the 40 atoms of the primitive cell by ±0.02 Å along three axes, in a supercell of 2800 atoms whose shortest repeat is 36.1 Å. On a mesh of 12×6×6 wave vectors, which avoids Γ, the frequencies reach 41.08 THz and average 14.99 THz. As interpolated, the lowest is imaginary, at 0.42i THz, and the 0.03% of the modes that are imaginary or under 0.1 THz are left out of every sum.

The softest interpolated modes were calculated again in supercells that hold their wave vectors, which are given in the conventional cell's reciprocal axes.

| q | Atoms in the supercell | Lowest mode as interpolated (THz) | Calculated directly (THz) |
| --- | --- | --- | --- |
| (−1/29, 2/29, 7/29) | 1160 | 0.48i | 0.41 |
| (0, 0, 1/2) | 80 | 0.25i | 0.64 |
| (0, 0, 1/4) | 160 | 0.42i | 0.41 |

The mesh's modes are spread as follows, per atom of the crystal. Each mode is divided among the elements by their shares of its kinetic energy.

| Frequency (THz) | All | O | S | Ti | Sn |
| --- | --- | --- | --- | --- | --- |
| 0.00 to 1.37 | 0.0611 | 0.0280 | 0.0094 | 0.0034 | 0.0203 |
| 1.37 to 2.74 | 0.2804 | 0.1360 | 0.0493 | 0.0101 | 0.0850 |
| 2.74 to 4.11 | 0.2604 | 0.1666 | 0.0362 | 0.0097 | 0.0480 |
| 4.11 to 5.48 | 0.2503 | 0.1731 | 0.0415 | 0.0093 | 0.0264 |
| 5.48 to 6.85 | 0.1822 | 0.1367 | 0.0222 | 0.0087 | 0.0147 |
| 6.85 to 8.22 | 0.1897 | 0.1516 | 0.0186 | 0.0092 | 0.0103 |
| 8.22 to 9.59 | 0.1081 | 0.0757 | 0.0091 | 0.0206 | 0.0026 |
| 9.59 to 10.95 | 0.1059 | 0.0661 | 0.0070 | 0.0257 | 0.0070 |
| 10.95 to 12.32 | 0.0558 | 0.0285 | 0.0023 | 0.0221 | 0.0029 |
| 12.32 to 13.69 | 0.1334 | 0.1257 | 0.0019 | 0.0048 | 0.0010 |
| 13.69 to 15.06 | 0.1557 | 0.1439 | 0.0041 | 0.0052 | 0.0026 |
| 15.06 to 16.43 | 0.0661 | 0.0547 | 0.0075 | 0.0026 | 0.0012 |
| 16.43 to 17.80 | 0.0265 | 0.0196 | 0.0066 | 0.0003 | 0.0001 |
| 17.80 to 19.17 | 0.2050 | 0.1532 | 0.0492 | 0.0019 | 0.0007 |
| 19.17 to 20.54 | 0.1829 | 0.1319 | 0.0452 | 0.0048 | 0.0010 |
| 20.54 to 21.91 | 0.0356 | 0.0250 | 0.0091 | 0.0010 | 0.0006 |
| 24.65 to 26.02 | 0.0480 | 0.0380 | 0.0020 | 0.0079 | 0.0001 |
| 26.02 to 27.39 | 0.0020 | 0.0015 | 0.0001 | 0.0004 | 0.0000 |
| 28.76 to 30.13 | 0.0478 | 0.0317 | 0.0159 | 0.0002 | 0.0000 |
| 30.13 to 31.49 | 0.1241 | 0.0987 | 0.0247 | 0.0006 | 0.0001 |
| 31.49 to 32.86 | 0.1476 | 0.1102 | 0.0367 | 0.0005 | 0.0001 |
| 32.86 to 34.23 | 0.0722 | 0.0464 | 0.0255 | 0.0002 | 0.0000 |
| 34.23 to 35.60 | 0.0591 | 0.0402 | 0.0188 | 0.0001 | 0.0000 |
| 35.60 to 36.97 | 0.0647 | 0.0395 | 0.0250 | 0.0003 | 0.0000 |
| 36.97 to 38.34 | 0.0345 | 0.0200 | 0.0144 | 0.0001 | 0.0000 |
| 38.34 to 39.71 | 0.0250 | 0.0141 | 0.0109 | 0.0000 | 0.0000 |
| 39.71 to 41.08 | 0.0750 | 0.0431 | 0.0319 | 0.0000 | 0.0000 |

#### Heat capacity and entropy

With x = hν/kT, a mode adds k·x²eˣ/(eˣ − 1)² to the heat capacity, k[x/(eˣ − 1) − ln(1 − e⁻ˣ)] to the entropy, and hν/2 + kT ln(1 − e⁻ˣ) to the free energy. These are averaged over the mesh, and given per atom. The mean square frequency is 360.35 THz², which corresponds to a Debye temperature of (h/k)·√(5⟨ν²⟩/3) = 1176 K.

| T (K) | Free energy (meV) | Energy (meV) | Entropy (k) | Cv (k) | Cv (J/(g K)) |
| --- | --- | --- | --- | --- | --- |
| 0 | 92.98 | 92.98 | 0.0000 | 0.0000 | 0.0000 |
| 30 | 92.91 | 93.17 | 0.0997 | 0.2156 | 0.0638 |
| 40 | 92.79 | 93.40 | 0.1786 | 0.3388 | 0.1002 |
| 50 | 92.60 | 93.75 | 0.2671 | 0.4576 | 0.1354 |
| 75 | 91.77 | 95.02 | 0.5038 | 0.7183 | 0.2125 |
| 100 | 90.43 | 96.81 | 0.7406 | 0.9315 | 0.2755 |
| 125 | 88.58 | 99.01 | 0.9683 | 1.1121 | 0.3290 |
| 150 | 86.26 | 101.58 | 1.1854 | 1.2705 | 0.3758 |
| 200 | 80.27 | 107.66 | 1.5890 | 1.5389 | 0.4552 |
| 250 | 72.62 | 114.78 | 1.9568 | 1.7590 | 0.5204 |
| 300 | 63.45 | 122.76 | 2.2942 | 1.9425 | 0.5746 |
| 350 | 52.89 | 131.47 | 2.6055 | 2.0960 | 0.6200 |
| 400 | 41.03 | 140.79 | 2.8940 | 2.2242 | 0.6580 |
| 450 | 27.98 | 150.61 | 3.1624 | 2.3310 | 0.6896 |
| 500 | 13.81 | 160.85 | 3.4127 | 2.4199 | 0.7159 |
| 600 | −17.60 | 182.33 | 3.8667 | 2.5562 | 0.7562 |
| 700 | −52.68 | 204.79 | 4.2684 | 2.6525 | 0.7847 |
| 800 | −91.04 | 227.96 | 4.6273 | 2.7220 | 0.8052 |
| 900 | −132.33 | 251.65 | 4.9510 | 2.7733 | 0.8204 |
| 1000 | −176.28 | 275.72 | 5.2453 | 2.8120 | 0.8318 |

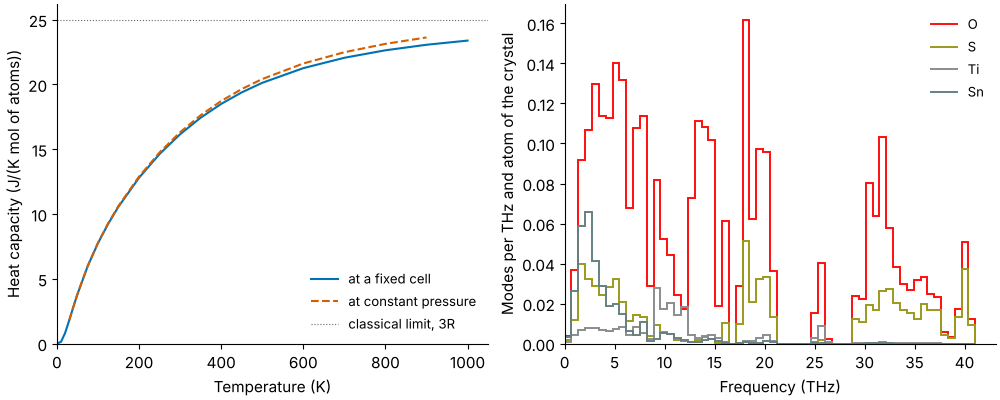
The lattice's heat capacity in F2 (left), and the density of the phonons from which it comes, divided among the elements by their shares of each mode's kinetic energy (right). The curve at constant pressure ends before the strain from warming passes 1.7% in the mean or 3% in one direction.

#### Stiffness

The cell was strained by ±0.6% in each of the six Voigt directions, with shears as engineering strains, and its atoms were relaxed each time. x, y and z are the Cartesian axes in which the conventional cell's unit vectors are a = (1.000, 0.000, 0.000), b = (−0.038, 0.999, 0.000), c = (−0.121, −0.074, 0.990). Stresses are in GPa, and positive in tension.

| Strain | xx | yy | zz | yz | xz | xy | Energy (meV/atom) | Largest shift (Å) |
| --- | --- | --- | --- | --- | --- | --- | --- | --- |
| +xx | 0.377 | 0.058 | 0.116 | −0.013 | −0.012 | 0.015 | 0.098 | 0.039 |
| −xx | −0.394 | −0.061 | −0.118 | 0.016 | 0.013 | −0.017 | 0.101 | 0.036 |
| +yy | 0.057 | 0.268 | 0.106 | −0.005 | 0.011 | −0.015 | 0.071 | 0.031 |
| −yy | −0.063 | −0.293 | −0.119 | 0.003 | −0.009 | 0.017 | 0.075 | 0.028 |
| +zz | 0.112 | 0.109 | 0.460 | −0.034 | −0.036 | 0.019 | 0.120 | 0.032 |
| −zz | −0.122 | −0.116 | −0.476 | 0.034 | 0.042 | −0.020 | 0.122 | 0.032 |
| +yz | −0.016 | −0.006 | −0.035 | 0.087 | 0.014 | 0.005 | 0.023 | 0.022 |
| −yz | 0.013 | 0.003 | 0.033 | −0.087 | −0.014 | −0.007 | 0.023 | 0.021 |
| +xz | −0.014 | 0.010 | −0.040 | 0.015 | 0.135 | −0.041 | 0.036 | 0.020 |
| −xz | 0.011 | −0.012 | 0.038 | −0.014 | −0.137 | 0.042 | 0.036 | 0.020 |
| +xy | 0.015 | −0.017 | 0.018 | 0.007 | −0.042 | 0.044 | 0.012 | 0.024 |
| −xy | −0.017 | 0.014 | −0.021 | −0.005 | 0.041 | −0.046 | 0.013 | 0.024 |

Each column of the stiffness is the difference between two such stresses over 0.012. So C₁₁ = (0.377 − (−0.394))/0.012 = 64.3 GPa. Making the matrix symmetric and giving it the relaxed structure's symmetry changes no entry by more than 0.1 GPa.

| C (GPa) | xx | yy | zz | yz | xz | xy |
| --- | --- | --- | --- | --- | --- | --- |
| xx | 64.3 | 9.9 | 19.5 | −2.4 | −2.1 | 2.7 |
| yy | 9.9 | 46.8 | 18.7 | −0.7 | 1.7 | −2.6 |
| zz | 19.5 | 18.7 | 78.1 | −5.7 | −6.5 | 3.3 |
| yz | −2.4 | −0.7 | −5.7 | 14.5 | 2.4 | 1.0 |
| xz | −2.1 | 1.7 | −6.5 | 2.4 | 22.6 | −6.9 |
| xy | 2.7 | −2.6 | 3.3 | 1.0 | −6.9 | 7.6 |

Its least eigenvalue is 4.3 GPa, so it resists every strain. Its inverse is the compliance S, and one over the sum of S's upper left nine entries is the static bulk modulus under even pressure, 29.2 GPa.

#### Grüneisen parameters

The force constants were calculated again in each of the twelve strained cells. A mode with eigenvector e and angular frequency ω then has γᵢ = −⟨e|∂D/∂εᵢ|e⟩/(2ω²) = −∂ln ω/∂εᵢ, where D is the dynamical matrix, and its volume parameter is the mean of γ along x, y and z. The optical modes at Γ are these. Modes within 0.005 THz share their mean. No separate long-range electric term is added to the phonons, so the splitting of longitudinal from transverse optical modes is missing at Γ and rough near it.

| Mode | THz | Mostly | γ xx | γ yy | γ zz | γ volume |
| --- | --- | --- | --- | --- | --- | --- |
| 4 | 1.10 | Sn 43% | 2.76 | 1.60 | 1.52 | 1.96 |
| 5 | 1.44 | Sn 46% | 3.14 | 1.90 | 0.39 | 1.81 |
| 6 | 1.54 | O 63% | 0.86 | −0.20 | 4.88 | 1.85 |
| 7 | 1.74 | O 49% | 0.70 | 1.05 | 1.34 | 1.03 |
| 8 | 1.87 | O 48% | −0.04 | 2.48 | 1.53 | 1.32 |
| 9 | 1.91 | O 62% | 0.15 | 0.17 | −0.18 | 0.05 |
| 10 | 1.96 | O 46% | 1.85 | 0.01 | 0.19 | 0.69 |
| 11 | 2.23 | O 56% | 1.82 | 2.43 | 1.42 | 1.89 |
| 12 | 2.31 | O 61% | 2.30 | −0.07 | 1.79 | 1.34 |
| 13 | 2.51 | Sn 62% | 0.80 | 0.38 | 0.49 | 0.56 |
| 14 | 2.62 | O 69% | 2.06 | 1.31 | 2.77 | 2.04 |
| 15 | 2.65 | O 48% | 1.32 | 0.92 | 2.27 | 1.51 |
| 16 | 2.84 | O 62% | 1.66 | 1.93 | 1.64 | 1.74 |
| 17 | 2.99 | O 62% | 1.19 | 1.33 | 1.03 | 1.18 |
| 18 | 3.11 | O 64% | 1.41 | 0.72 | −0.09 | 0.68 |
| 19 | 3.24 | O 67% | 0.12 | 0.30 | 0.62 | 0.35 |
| 20 | 3.26 | O 70% | 2.20 | 0.87 | 0.16 | 1.08 |
| 21 | 3.44 | O 64% | 1.31 | 0.75 | 0.96 | 1.01 |
| 22 | 3.50 | O 71% | 0.75 | 0.64 | 1.12 | 0.84 |
| 23 | 3.65 | O 54% | 0.76 | 1.16 | 1.17 | 1.03 |
| 24 | 3.76 | O 83% | 2.08 | 1.16 | 0.08 | 1.11 |
| 25 | 4.01 | O 59% | 0.86 | −0.09 | −0.28 | 0.16 |
| 26 | 4.12 | O 70% | 0.89 | 0.58 | 0.59 | 0.69 |
| 27 | 4.32 | O 77% | 1.11 | 0.58 | 0.70 | 0.79 |
| 28 | 4.49 | O 86% | 0.14 | 1.35 | 0.38 | 0.62 |
| 29 | 4.68 | O 65% | 1.01 | 0.78 | 0.31 | 0.70 |
| 30 | 4.88 | O 71% | 1.64 | 0.63 | 1.62 | 1.30 |
| 31 | 4.94 | O 58% | 1.46 | 0.81 | 0.78 | 1.02 |
| 32 | 5.20 | O 79% | 0.45 | 0.44 | 0.88 | 0.59 |
| 33 | 5.27 | O 64% | 0.86 | 0.26 | 0.67 | 0.60 |
| 34 | 5.42 | O 73% | 0.15 | 0.23 | 0.78 | 0.39 |
| 35 | 5.58 | O 69% | 0.22 | 0.21 | 0.99 | 0.47 |
| 36 | 5.73 | O 80% | 0.35 | 0.56 | 1.15 | 0.69 |
| 37 | 5.81 | O 74% | 0.54 | 0.30 | 0.85 | 0.56 |
| 38 | 5.91 | O 73% | 0.57 | 0.40 | 1.03 | 0.67 |
| 39 | 6.02 | O 78% | 0.68 | 0.69 | 0.43 | 0.60 |
| 40 | 6.27 | O 72% | 0.24 | 0.43 | 0.61 | 0.43 |
| 41 | 6.53 | O 71% | 0.73 | 0.51 | 0.99 | 0.74 |
| 42 | 6.72 | O 82% | 0.50 | 0.44 | 0.48 | 0.47 |
| 43 | 7.21 | O 71% | 0.56 | 0.58 | 0.28 | 0.47 |
| 44 | 7.29 | O 83% | 0.39 | 0.14 | 0.53 | 0.35 |
| 45 | 7.39 | O 88% | 0.13 | −0.05 | 0.36 | 0.15 |
| 46 | 7.56 | O 79% | 0.30 | 0.17 | 0.68 | 0.38 |
| 47 | 7.69 | O 86% | −0.12 | 0.35 | 0.64 | 0.29 |
| 48 | 7.75 | O 72% | 0.20 | 0.08 | 0.30 | 0.20 |
| 49 | 8.15 | O 78% | 0.44 | 0.58 | 0.53 | 0.52 |
| 50 | 8.65 | O 81% | 0.42 | −0.02 | −0.32 | 0.02 |
| 51 | 9.02 | O 57% | 0.31 | 0.39 | 0.26 | 0.32 |
| 52 | 9.16 | O 60% | 0.47 | 1.00 | 0.41 | 0.62 |
| 53 | 9.36 | O 69% | 0.43 | 0.25 | 0.15 | 0.28 |
| 54 | 9.43 | O 60% | 0.59 | 0.24 | 0.50 | 0.44 |
| 55 | 9.81 | O 63% | 0.42 | 0.15 | 0.50 | 0.36 |
| 56 | 10.04 | O 66% | 0.54 | 0.14 | 0.61 | 0.43 |
| 57 | 10.66 | O 54% | 0.57 | 0.01 | 0.63 | 0.40 |
| 58 | 10.92 | O 76% | 0.53 | 0.54 | 0.03 | 0.37 |
| 59 | 11.45 | O 56% | 0.23 | −0.07 | −0.24 | −0.03 |
| 60 | 12.35 | Ti 53% | 1.03 | −0.03 | −0.41 | 0.20 |
| 61 | 12.83 | O 99% | 0.19 | 0.05 | 0.06 | 0.10 |
| 62 | 13.01 | O 95% | 0.30 | 0.05 | 0.17 | 0.17 |
| 63 | 13.08 | O 95% | 0.08 | 0.20 | 0.24 | 0.17 |
| 64 | 13.19 | O 95% | 0.07 | 0.08 | 0.31 | 0.15 |
| 65 | 13.63 | O 91% | 0.17 | 0.14 | 0.41 | 0.24 |
| 66 | 13.65 | O 96% | 0.36 | −0.05 | 0.39 | 0.24 |
| 67 | 14.23 | O 93% | 0.52 | 0.07 | 0.55 | 0.38 |
| 68 | 14.31 | O 95% | 0.61 | 0.11 | −0.04 | 0.23 |
| 69 | 14.46 | O 95% | 0.45 | −0.04 | −0.08 | 0.11 |
| 70 | 14.75 | O 82% | 0.43 | 0.23 | 0.57 | 0.41 |
| 71 | 14.90 | O 91% | 0.31 | 0.21 | 0.31 | 0.28 |
| 72 | 15.02 | O 97% | 0.51 | 0.32 | 0.48 | 0.43 |
| 73 | 15.81 | O 94% | 0.12 | 0.13 | 0.36 | 0.20 |
| 74 | 15.91 | O 73% | 0.02 | 0.16 | 0.11 | 0.10 |
| 75 | 17.68 | O 72% | 0.17 | 0.00 | 0.05 | 0.07 |
| 76 | 17.82 | O 73% | 0.06 | −0.06 | 0.22 | 0.08 |
| 77 | 17.96 | O 75% | 0.02 | 0.05 | 0.09 | 0.05 |
| 78 | 18.00 | O 75% | 0.03 | 0.02 | 0.15 | 0.07 |
| 79 | 18.08 | O 76% | 0.04 | 0.05 | 0.19 | 0.09 |
| 80 | 18.15 | O 77% | 0.00 | −0.01 | 0.04 | 0.01 |
| 81 | 18.36 | O 71% | 0.08 | 0.03 | 0.15 | 0.09 |
| 82 | 18.70 | O 73% | 0.16 | 0.08 | 0.21 | 0.15 |
| 83 | 19.02 | O 77% | 0.08 | −0.02 | 0.08 | 0.05 |
| 84 | 19.13 | O 70% | 0.13 | 0.14 | 0.55 | 0.27 |
| 85 | 19.53 | O 75% | 0.09 | 0.24 | 0.13 | 0.15 |
| 86 | 19.70 | O 71% | 0.29 | 0.03 | 0.07 | 0.13 |
| 87 | 19.81 | O 76% | 0.12 | 0.11 | 0.20 | 0.14 |
| 88 | 19.99 | O 72% | 0.21 | 0.12 | 0.00 | 0.11 |
| 89 | 20.15 | O 71% | 0.20 | 0.17 | 0.12 | 0.16 |
| 90 | 20.33 | O 68% | 0.23 | 0.16 | 0.07 | 0.16 |
| 91 | 20.45 | O 71% | 0.26 | 0.10 | 0.03 | 0.13 |
| 92 | 20.53 | O 69% | 0.40 | 0.03 | 0.30 | 0.24 |
| 93 | 25.19 | O 81% | 0.13 | 0.17 | 0.78 | 0.36 |
| 94 | 25.72 | O 77% | 0.09 | 0.19 | 0.46 | 0.25 |
| 95 | 28.74 | O 68% | 0.22 | 0.12 | 0.33 | 0.22 |
| 96 | 29.68 | O 67% | 0.11 | 0.19 | 0.52 | 0.27 |
| 97 | 29.95 | O 63% | 0.09 | 0.18 | 0.37 | 0.21 |
| 98 | 30.23 | O 66% | 0.19 | 0.15 | 0.64 | 0.33 |
| 99 | 30.70 | O 96% | 0.00 | 0.11 | 0.07 | 0.06 |
| 100 | 31.01 | O 74% | 0.09 | 0.41 | 0.15 | 0.22 |
| 101 | 31.10 | O 79% | 0.16 | 0.16 | 0.35 | 0.22 |
| 102 | 31.62 | O 84% | 0.12 | 0.03 | 0.35 | 0.17 |
| 103 | 31.79 | O 78% | 0.15 | 0.00 | 0.25 | 0.13 |
| 104 | 31.87 | O 84% | 0.06 | 0.07 | 0.31 | 0.15 |
| 105 | 31.98 | O 72% | 0.10 | 0.13 | 0.13 | 0.12 |
| 106 | 32.24 | O 84% | 0.10 | 0.12 | 0.13 | 0.12 |
| 107 | 32.46 | O 63% | −0.06 | 0.03 | 0.20 | 0.06 |
| 108 | 32.55 | O 59% | 0.00 | 0.13 | 0.08 | 0.07 |
| 109 | 33.25 | O 71% | 0.17 | 0.12 | 0.12 | 0.13 |
| 110 | 33.71 | O 69% | 0.15 | 0.08 | 0.25 | 0.16 |
| 111 | 34.39 | O 57% | 0.16 | 0.13 | 0.12 | 0.14 |
| 112 | 35.00 | O 77% | 0.02 | 0.09 | 0.06 | 0.06 |
| 113 | 35.74 | O 64% | 0.13 | 0.06 | 0.13 | 0.11 |
| 114 | 36.25 | O 60% | 0.27 | 0.26 | 0.21 | 0.24 |
| 115 | 37.09 | O 60% | 0.25 | 0.19 | 0.14 | 0.19 |
| 116 | 37.47 | O 57% | 0.11 | −0.01 | 0.01 | 0.04 |
| 117 | 39.42 | O 56% | 0.05 | −0.13 | 0.18 | 0.04 |
| 118 | 39.83 | O 59% | 0.04 | 0.08 | 0.10 | 0.07 |
| 119 | 40.40 | O 57% | 0.01 | 0.00 | −0.01 | 0.00 |
| 120 | 40.43 | O 57% | 0.16 | 0.09 | −0.19 | 0.02 |

Over the whole mesh, with the branches numbered by frequency at each wave vector:

| Branch | Range (THz) | Mean γ | Its standard deviation | Heat capacity at 300 K (k) | Mostly |
| --- | --- | --- | --- | --- | --- |
| 1 | 0.42i to 1.33 | 2.72 | 3.78 | 0.970 | O 51% |
| 2 | 0.08i to 1.54 | 1.98 | 0.70 | 0.992 | O 44% |
| 3 | 0.27 to 1.67 | 1.82 | 0.62 | 0.996 | O 42% |
| 4 | 1.08 to 1.79 | 1.79 | 0.44 | 0.995 | O 45% |
| 5 | 1.39 to 1.87 | 1.83 | 0.44 | 0.994 | O 47% |
| 6 | 1.53 to 1.95 | 1.80 | 0.37 | 0.993 | O 47% |
| 7 | 1.63 to 2.08 | 1.67 | 0.40 | 0.993 | O 47% |
| 8 | 1.80 to 2.23 | 1.28 | 0.44 | 0.991 | O 45% |
| 9 | 1.90 to 2.36 | 1.08 | 0.43 | 0.990 | O 49% |
| 10 | 1.98 to 2.52 | 1.28 | 0.46 | 0.989 | O 50% |
| 11 | 2.12 to 2.63 | 1.35 | 0.36 | 0.988 | O 52% |
| 12 | 2.22 to 2.70 | 1.21 | 0.35 | 0.987 | O 51% |
| 13 | 2.39 to 2.80 | 1.06 | 0.36 | 0.985 | O 48% |
| 14 | 2.51 to 2.92 | 1.24 | 0.37 | 0.984 | O 56% |
| 15 | 2.62 to 2.98 | 1.20 | 0.28 | 0.983 | O 59% |
| 16 | 2.71 to 3.11 | 1.16 | 0.27 | 0.982 | O 63% |
| 17 | 2.90 to 3.25 | 1.19 | 0.25 | 0.980 | O 64% |
| 18 | 3.04 to 3.41 | 1.07 | 0.21 | 0.978 | O 64% |
| 19 | 3.23 to 3.52 | 0.88 | 0.20 | 0.977 | O 65% |
| 20 | 3.29 to 3.59 | 0.91 | 0.19 | 0.975 | O 63% |
| 21 | 3.38 to 3.85 | 0.90 | 0.23 | 0.973 | O 67% |
| 22 | 3.47 to 3.92 | 0.89 | 0.26 | 0.972 | O 67% |
| 23 | 3.56 to 4.04 | 0.78 | 0.23 | 0.969 | O 65% |
| 24 | 3.73 to 4.18 | 0.62 | 0.26 | 0.967 | O 66% |
| 25 | 4.00 to 4.44 | 0.50 | 0.19 | 0.963 | O 67% |
| 26 | 4.15 to 4.57 | 0.69 | 0.16 | 0.961 | O 67% |
| 27 | 4.32 to 4.65 | 0.58 | 0.16 | 0.958 | O 69% |
| 28 | 4.44 to 4.74 | 0.55 | 0.25 | 0.956 | O 69% |
| 29 | 4.65 to 4.92 | 0.74 | 0.20 | 0.953 | O 67% |
| 30 | 4.73 to 5.05 | 0.78 | 0.26 | 0.951 | O 70% |
| 31 | 4.90 to 5.14 | 0.73 | 0.20 | 0.948 | O 68% |
| 32 | 5.07 to 5.24 | 0.56 | 0.16 | 0.945 | O 71% |
| 33 | 5.14 to 5.37 | 0.57 | 0.15 | 0.943 | O 72% |
| 34 | 5.28 to 5.51 | 0.55 | 0.11 | 0.940 | O 71% |
| 35 | 5.42 to 5.64 | 0.55 | 0.16 | 0.937 | O 73% |
| 36 | 5.57 to 5.81 | 0.57 | 0.11 | 0.934 | O 72% |
| 37 | 5.71 to 5.90 | 0.58 | 0.09 | 0.931 | O 73% |
| 38 | 5.82 to 6.02 | 0.62 | 0.11 | 0.928 | O 78% |
| 39 | 5.96 to 6.21 | 0.52 | 0.07 | 0.925 | O 78% |
| 40 | 6.25 to 6.48 | 0.51 | 0.07 | 0.918 | O 74% |
| 41 | 6.44 to 6.68 | 0.55 | 0.08 | 0.914 | O 75% |
| 42 | 6.73 to 7.00 | 0.39 | 0.15 | 0.905 | O 80% |
| 43 | 6.96 to 7.25 | 0.42 | 0.14 | 0.899 | O 79% |
| 44 | 7.16 to 7.39 | 0.51 | 0.06 | 0.894 | O 80% |
| 45 | 7.38 to 7.54 | 0.40 | 0.13 | 0.889 | O 82% |
| 46 | 7.50 to 7.72 | 0.24 | 0.12 | 0.886 | O 84% |
| 47 | 7.61 to 7.88 | 0.36 | 0.10 | 0.882 | O 83% |
| 48 | 7.77 to 7.96 | 0.33 | 0.13 | 0.878 | O 78% |
| 49 | 7.95 to 8.21 | 0.39 | 0.08 | 0.872 | O 74% |
| 50 | 8.43 to 8.69 | 0.28 | 0.18 | 0.857 | O 79% |
| 51 | 9.01 to 9.15 | 0.23 | 0.12 | 0.841 | O 76% |
| 52 | 9.08 to 9.35 | 0.24 | 0.12 | 0.838 | O 73% |
| 53 | 9.21 to 9.56 | 0.39 | 0.06 | 0.831 | O 59% |
| 54 | 9.35 to 9.85 | 0.40 | 0.09 | 0.824 | O 53% |
| 55 | 9.63 to 10.02 | 0.52 | 0.14 | 0.816 | O 71% |
| 56 | 9.99 to 10.61 | 0.43 | 0.19 | 0.804 | O 60% |
| 57 | 10.47 to 10.91 | 0.34 | 0.05 | 0.789 | O 63% |
| 58 | 10.67 to 11.32 | 0.24 | 0.10 | 0.780 | O 59% |
| 59 | 11.11 to 11.95 | 0.09 | 0.06 | 0.762 | O 55% |
| 60 | 11.66 to 12.82 | 0.21 | 0.04 | 0.740 | Ti 47% |
| 61 | 12.72 to 12.92 | 0.14 | 0.03 | 0.714 | O 97% |
| 62 | 12.82 to 13.03 | 0.22 | 0.03 | 0.709 | O 97% |
| 63 | 13.06 to 13.16 | 0.14 | 0.02 | 0.702 | O 94% |
| 64 | 13.17 to 13.34 | 0.12 | 0.03 | 0.697 | O 96% |
| 65 | 13.53 to 13.66 | 0.23 | 0.01 | 0.684 | O 95% |
| 66 | 13.66 to 13.92 | 0.26 | 0.04 | 0.675 | O 93% |
| 67 | 14.14 to 14.27 | 0.27 | 0.10 | 0.661 | O 91% |
| 68 | 14.27 to 14.34 | 0.30 | 0.06 | 0.658 | O 94% |
| 69 | 14.35 to 14.50 | 0.12 | 0.02 | 0.654 | O 95% |
| 70 | 14.75 to 14.85 | 0.28 | 0.06 | 0.640 | O 91% |
| 71 | 14.89 to 15.01 | 0.36 | 0.05 | 0.634 | O 91% |
| 72 | 15.00 to 15.20 | 0.45 | 0.03 | 0.628 | O 84% |
| 73 | 15.81 to 15.87 | 0.17 | 0.02 | 0.601 | O 92% |
| 74 | 15.91 to 16.03 | 0.11 | 0.01 | 0.596 | O 75% |
| 75 | 17.68 to 17.76 | 0.07 | 0.00 | 0.533 | O 74% |
| 76 | 17.79 to 17.86 | 0.07 | 0.00 | 0.529 | O 73% |
| 77 | 17.89 to 18.01 | 0.07 | 0.01 | 0.524 | O 74% |
| 78 | 17.99 to 18.13 | 0.06 | 0.02 | 0.520 | O 76% |
| 79 | 18.06 to 18.16 | 0.07 | 0.01 | 0.519 | O 76% |
| 80 | 18.15 to 18.29 | 0.03 | 0.01 | 0.514 | O 78% |
| 81 | 18.36 to 18.50 | 0.10 | 0.01 | 0.507 | O 72% |
| 82 | 18.70 to 18.90 | 0.16 | 0.01 | 0.494 | O 72% |
| 83 | 19.00 to 19.06 | 0.06 | 0.01 | 0.487 | O 76% |
| 84 | 19.13 to 19.32 | 0.28 | 0.01 | 0.480 | O 71% |
| 85 | 19.46 to 19.57 | 0.15 | 0.01 | 0.471 | O 75% |
| 86 | 19.60 to 19.76 | 0.14 | 0.01 | 0.464 | O 73% |
| 87 | 19.76 to 19.88 | 0.14 | 0.01 | 0.459 | O 71% |
| 88 | 19.99 to 20.09 | 0.09 | 0.02 | 0.453 | O 72% |
| 89 | 20.09 to 20.22 | 0.12 | 0.02 | 0.449 | O 72% |
| 90 | 20.20 to 20.34 | 0.15 | 0.01 | 0.444 | O 71% |
| 91 | 20.42 to 20.60 | 0.20 | 0.02 | 0.437 | O 69% |
| 92 | 20.54 to 20.67 | 0.24 | 0.01 | 0.433 | O 70% |
| 93 | 25.19 to 25.44 | 0.34 | 0.02 | 0.296 | O 81% |
| 94 | 25.45 to 26.25 | 0.28 | 0.02 | 0.286 | O 78% |
| 95 | 28.76 to 28.96 | 0.28 | 0.04 | 0.215 | O 65% |
| 96 | 29.66 to 30.18 | 0.21 | 0.03 | 0.193 | O 70% |
| 97 | 29.98 to 30.38 | 0.22 | 0.02 | 0.188 | O 71% |
| 98 | 30.24 to 30.72 | 0.16 | 0.11 | 0.182 | O 82% |
| 99 | 30.67 to 30.86 | 0.13 | 0.06 | 0.179 | O 86% |
| 100 | 30.94 to 31.10 | 0.22 | 0.02 | 0.175 | O 77% |
| 101 | 31.14 to 31.58 | 0.16 | 0.03 | 0.169 | O 80% |
| 102 | 31.54 to 31.77 | 0.12 | 0.02 | 0.165 | O 87% |
| 103 | 31.69 to 31.90 | 0.14 | 0.02 | 0.162 | O 74% |
| 104 | 31.86 to 32.00 | 0.16 | 0.02 | 0.160 | O 76% |
| 105 | 32.03 to 32.27 | 0.12 | 0.01 | 0.156 | O 76% |
| 106 | 32.20 to 32.39 | 0.12 | 0.01 | 0.154 | O 68% |
| 107 | 32.45 to 32.98 | 0.11 | 0.04 | 0.147 | O 61% |
| 108 | 32.57 to 33.23 | 0.13 | 0.03 | 0.144 | O 67% |
| 109 | 33.20 to 34.04 | 0.14 | 0.01 | 0.134 | O 65% |
| 110 | 33.67 to 34.43 | 0.14 | 0.02 | 0.128 | O 61% |
| 111 | 34.52 to 35.01 | 0.13 | 0.03 | 0.119 | O 66% |
| 112 | 35.00 to 35.49 | 0.08 | 0.03 | 0.116 | O 73% |
| 113 | 35.50 to 36.07 | 0.13 | 0.02 | 0.107 | O 63% |
| 114 | 35.99 to 37.06 | 0.15 | 0.03 | 0.101 | O 61% |
| 115 | 36.29 to 37.41 | 0.18 | 0.05 | 0.097 | O 58% |
| 116 | 37.46 to 38.17 | 0.10 | 0.06 | 0.088 | O 58% |
| 117 | 38.97 to 39.67 | 0.03 | 0.01 | 0.074 | O 56% |
| 118 | 39.81 to 40.16 | 0.04 | 0.03 | 0.069 | O 58% |
| 119 | 40.13 to 40.45 | 0.01 | 0.01 | 0.067 | O 57% |
| 120 | 40.31 to 41.08 | 0.03 | 0.01 | 0.065 | O 57% |

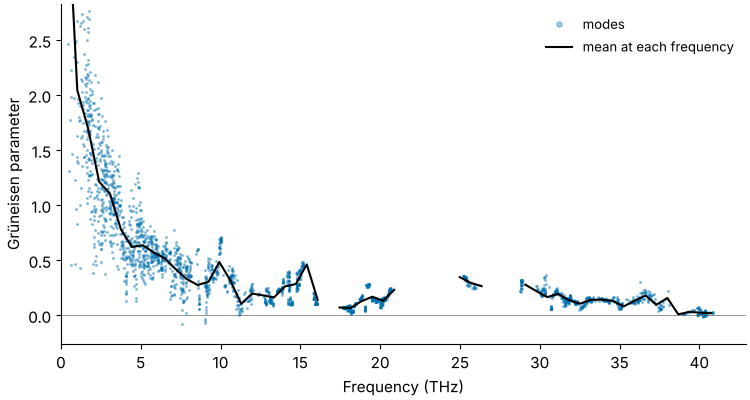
The volume Grüneisen parameters of 2,500 modes of F2 picked at random from the mesh, of which 15 lie outside the plot. A positive one softens as the crystal swells. Modes with a negative one hold 0.2% of the heat capacity at 300 K.

#### Expansion to first order

Warming at a fixed cell builds up a thermal pressure, positive in compression, whose slope with temperature is Σ c·γᵢ/V over the modes, where c is a mode's heat capacity. Letting the cell yield turns that into α = S·Σ c·γ/V. At 300 K, Cv = 1.9425 k per atom and V = 13.695 Å³ per atom, so Cv/V = 1.9583 MPa/K.

| Direction | γ, weighted by heat capacity | Thermal pressure's slope (MPa/K) | α (10⁻⁶/K) |
| --- | --- | --- | --- |
| xx | 0.743 | 1.456 | 16.39 |
| yy | 0.518 | 1.015 | 16.37 |
| zz | 0.674 | 1.319 | 6.40 |
| yz | −0.222 | −0.434 | −26.47 |
| xz | −0.078 | −0.153 | 5.33 |
| xy | 0.070 | 0.138 | 23.79 |

The first three add up to a volume coefficient of 39.2×10⁻⁶/K, and the shears are engineering strains. The tensor's principal values are −6.6, 14.7, 31.1×10⁻⁶/K. Zero-point motion alone swells the static cell by 0.74% in volume. The heat capacity at constant pressure adds T·V·α·C·α, which is 0.0187 k per atom at 300 K.

| T (K) | γ = αBV/Cv | α along a (10⁻⁶/K) | along b | along c | α volume | Volume over the static one (%) | Cp (J/(K mol of atoms)) |
| --- | --- | --- | --- | --- | --- | --- | --- |
| 30 | 1.403 | 3.84 | 4.87 | 1.42 | 10.43 | 0.752 | 1.794 |
| 40 | 1.261 | 5.54 | 6.79 | 2.11 | 14.73 | 0.764 | 2.821 |
| 50 | 1.158 | 7.00 | 8.30 | 2.75 | 18.28 | 0.781 | 3.812 |
| 75 | 0.992 | 9.70 | 10.81 | 4.09 | 24.58 | 0.835 | 5.991 |
| 100 | 0.889 | 11.47 | 12.26 | 5.07 | 28.57 | 0.902 | 7.776 |
| 125 | 0.816 | 12.73 | 13.19 | 5.78 | 31.29 | 0.977 | 9.292 |
| 150 | 0.760 | 13.67 | 13.82 | 6.31 | 33.28 | 1.058 | 10.623 |
| 200 | 0.679 | 14.98 | 14.61 | 7.10 | 36.02 | 1.231 | 12.885 |
| 250 | 0.624 | 15.82 | 15.11 | 7.67 | 37.84 | 1.416 | 14.748 |
| 300 | 0.585 | 16.40 | 15.46 | 8.12 | 39.16 | 1.609 | 16.306 |
| 350 | 0.556 | 16.81 | 15.73 | 8.47 | 40.17 | 1.807 | 17.617 |
| 400 | 0.534 | 17.11 | 15.94 | 8.76 | 40.95 | 2.010 | 18.716 |
| 450 | 0.517 | 17.35 | 16.10 | 8.99 | 41.57 | 2.217 | 19.638 |
| 500 | 0.504 | 17.52 | 16.24 | 9.18 | 42.07 | 2.426 | 20.412 |
| 600 | 0.486 | 17.78 | 16.44 | 9.47 | 42.80 | 2.850 | 21.614 |
| 700 | 0.473 | 17.95 | 16.58 | 9.66 | 43.30 | 3.281 | 22.482 |
| 800 | 0.465 | 18.07 | 16.68 | 9.80 | 43.65 | 3.716 | 23.128 |
| 900 | 0.459 | 18.15 | 16.75 | 9.90 | 43.91 | 4.154 | 23.622 |

Under 30 K the mesh is too coarse for the few modes that count. By 1000 K the strain from warming has passed 1.7% in the mean or 3% in one direction, and a theory of first order gives no value.

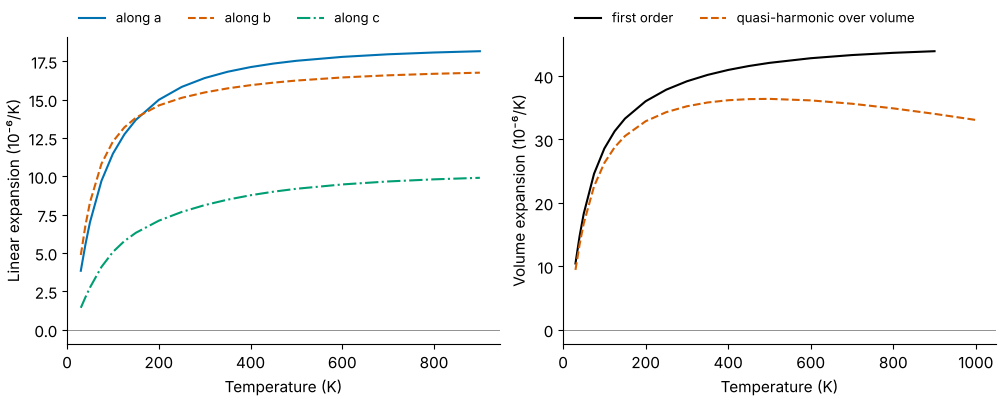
The coefficients of thermal expansion of F2, along the conventional cell's axes to first order (left) and of its volume (right). The first-order curves end before the strain from warming passes 1.7% in the mean or 3% in one direction. The quasi-harmonic curve ends where its least free energy leaves the volumes in the fit, or at 1,000 K.

#### The quasi-harmonic approximation over volume

At each of these volumes the cell's shape and the atoms were relaxed in the static potential, and the phonons were calculated again. Energies are in meV per atom, the static one being measured from the static minimum.

| Change (%) | Volume (Å³/atom) | Static energy | Static pressure (GPa) | Lowest mode (THz) | Mean (THz) | Phonons' free energy at 0 K | 300 K | 600 K | 900 K | In the fit |
| --- | --- | --- | --- | --- | --- | --- | --- | --- | --- | --- |
| −3.5 | 13.216 | 1.70 | 1.193 | 0.32i | 15.104 | 93.70 | 64.92 | −15.02 | −128.59 | yes |
| −2.0 | 13.421 | 0.53 | 0.639 | 0.37i | 15.052 | 93.37 | 64.28 | −16.15 | −130.22 | yes |
| −1.0 | 13.558 | 0.13 | 0.306 | 0.40i | 15.019 | 93.17 | 63.86 | −16.87 | −131.27 | yes |
| 0.0 | 13.695 | 0.00 | 0.000 | 0.42i | 14.989 | 92.98 | 63.45 | −17.60 | −132.33 | yes |
| 1.0 | 13.832 | 0.12 | −0.279 | 0.43i | 14.960 | 92.80 | 63.07 | −18.28 | −133.32 | yes |
| 2.0 | 13.969 | 0.47 | −0.531 | 0.47i | 14.931 | 92.63 | 62.66 | −19.01 | −134.39 | yes |
| 3.5 | 14.174 | 1.36 | −0.848 | 0.49i | 14.898 | 92.42 | 62.24 | −19.74 | −135.43 | yes |
| 5.0 | 14.380 | 2.62 | −1.118 | 0.49i | 14.869 | 92.24 | 61.83 | −20.45 | −136.48 | yes |
| 7.0 | 14.654 | 4.78 | −1.384 | 0.49i | 14.838 | 92.05 | 61.34 | −21.35 | −137.78 | yes |
| 9.5 | 14.996 | 7.96 | −1.562 | 0.45i | 14.816 | 91.91 | 60.93 | −22.08 | −138.85 | yes |

Modes that are imaginary or under 0.1 THz are left out of the sums, and take their entropy with them. So the fit uses the longest run of volumes round the static one in which a real lowest mode keeps a third of its frequency, the share that is left out changes by under 0.05%, the cell relaxed, and the results lie on smooth curves.

The static energy is fitted by a third-order Birch–Murnaghan curve, which gives the calculated pressures within 0.05 GPa, and the phonons' free energy by a parabola, which misses it at 300 K by at most 0.055 meV per atom. Their sum F is least at the equilibrium volume. There B = V·∂²F/∂V², α = (∂s/∂V)/B with s the entropy, and Cp = Cv + T·V·B·α².

| T (K) | Volume (Å³/atom) | B (GPa) | α volume (10⁻⁶/K) | The same to first order | Cp (J/(K mol of atoms)) |
| --- | --- | --- | --- | --- | --- |
| 0 | 13.7893 | 28.9 | 0.0 | 0.0 | 0.000 |
| 50 | 13.7942 | 28.8 | 16.7 | 18.3 | 3.838 |
| 75 | 13.8008 | 28.7 | 22.6 | 24.6 | 6.010 |
| 100 | 13.8097 | 28.6 | 26.3 | 28.6 | 7.787 |
| 125 | 13.8191 | 28.5 | 28.8 | 31.3 | 9.296 |
| 150 | 13.8293 | 28.4 | 30.5 | 33.3 | 10.620 |
| 200 | 13.8511 | 28.3 | 32.9 | 36.0 | 12.868 |
| 250 | 13.8747 | 28.1 | 34.3 | 37.8 | 14.716 |
| 300 | 13.8988 | 28.0 | 35.2 | 39.2 | 16.260 |
| 350 | 13.9237 | 27.8 | 35.8 | 40.2 | 17.554 |
| 400 | 13.9486 | 27.7 | 36.2 | 41.0 | 18.636 |
| 450 | 13.9740 | 27.6 | 36.4 | 41.6 | 19.540 |
| 500 | 13.9994 | 27.5 | 36.4 | 42.1 | 20.294 |
| 600 | 14.0501 | 27.3 | 36.2 | 42.8 | 21.453 |
| 700 | 14.1008 | 27.2 | 35.6 | 43.3 | 22.275 |
| 800 | 14.1507 | 27.2 | 34.9 | 43.7 | 22.871 |
| 900 | 14.1996 | 27.2 | 34.0 | 43.9 | 23.312 |
| 1000 | 14.2473 | 27.2 | 33.1 | none | 23.646 |

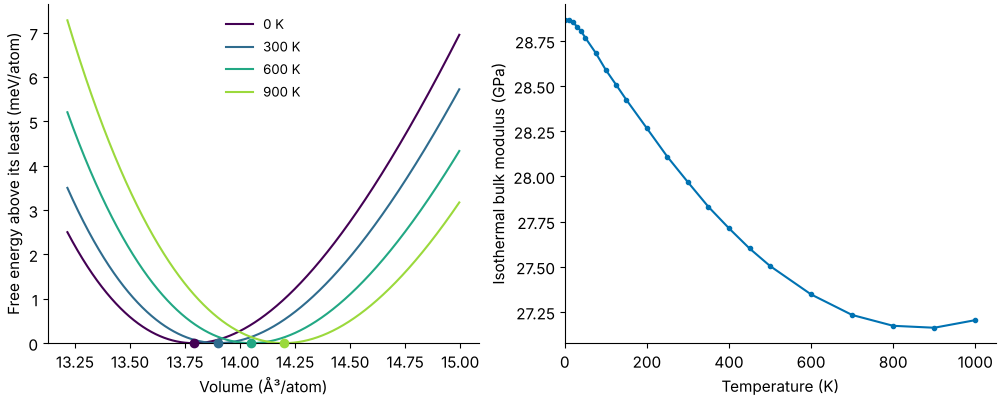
The fitted quasi-harmonic free energy of F2 against volume, each curve measured from its own lowest value, with a dot on each minimum that lies inside the range (left). The bulk modulus is the curvature at the minimum (right).

#### Error bars

The first-order calculation was repeated with a supercell of 1320 atoms, a mesh of 10×4×4 and strains of ±1.0%. Its lowest mode is 0.47i THz. At 300 K the two runs give the following.

| Run | α along a (10⁻⁶/K) | along b | along c | α volume | γ = αBV/Cv | Static B (GPa) | Cp (J/(K mol of atoms)) | Entropy (J/(K mol of atoms)) |
| --- | --- | --- | --- | --- | --- | --- | --- | --- |
| Main | 16.40 | 15.46 | 8.12 | 39.16 | 0.58 | 29.23 | 16.31 | 19.07 |
| Repeated | 15.29 | 15.06 | 8.90 | 38.60 | 0.58 | 29.20 | 16.31 | 19.09 |

The fit over volume was repeated without an outer volume.

| Fit | B (GPa) | α volume (10⁻⁶/K) |
| --- | --- | --- |
| All volumes | 27.97 | 35.22 |
| Without the smallest | 28.45 | 35.14 |
| Without the largest | 27.89 | 35.31 |

| Value | Source | Arithmetic | Change |
| --- | --- | --- | --- |
| Volume expansion, first order (10⁻⁶/K) | supercell, mesh and strain | 38.60 − 39.16 | −0.56 |
| Volume expansion, first order (10⁻⁶/K) | the two theories | 35.22 − 39.16 | −3.94 |
| Volume expansion, quasi-harmonic over volume (10⁻⁶/K) | the two theories | 39.16 − 35.22 | 3.94 |
| Volume expansion, quasi-harmonic over volume (10⁻⁶/K) | the fit's range | 35.31 − 35.22 | 0.09 |
| Grüneisen parameter, αBV/Cv | supercell, mesh and strain | 0.58 − 0.58 | 0.00 |
| Grüneisen parameter, αBV/Cv | the two theories | −3.94 × 0.0149, which is BV/Cv in 10⁶ K | −0.06 |
| Cp (J/(K mol of atoms)) | supercell, mesh and strain | 16.31 − 16.31 | 0.00 |
| Cp (J/(K mol of atoms)) | the expansion's bar | 2 × 3.98/52.37 × 0.16, which is Cp − Cv; 52.37 is the sum of the principal expansions without their signs | 0.02 |
| Vibrational entropy (J/(K mol of atoms)) | supercell, mesh and strain | 19.09 − 19.07 | 0.02 |
| Static bulk modulus (GPa) | supercell, mesh and strain | 29.20 − 29.23 | −0.03 |
| Bulk modulus, quasi-harmonic over volume (GPa) | the fit's range | 28.45 − 27.97 | 0.48 |

A value's bar is the root of the sum of the squares of its changes, and at least one in the last place that is printed.

### The polymorph's values

| At 300 K | Value | Error bar | The bar covers |
| --- | --- | --- | --- |
| Volume expansion, first order (10⁻⁶/K) | 39.2 | ±4.0 | supercell, mesh and strain; the two theories |
| Volume expansion, quasi-harmonic over volume (10⁻⁶/K) | 35.2 | ±3.9 | the two theories; the fit's range |
| Grüneisen parameter, αBV/Cv | 0.58 | ±0.06 | supercell, mesh and strain; the two theories |
| Cp (J/(K mol of atoms)) | 16.31 | ±0.02 | supercell, mesh and strain; the expansion's bar |
| Vibrational entropy (J/(K mol of atoms)) | 19.07 | ±0.02 | supercell, mesh and strain |
| Static bulk modulus (GPa) | 29.2 | ±0.1 | supercell, mesh and strain |
| Bulk modulus, quasi-harmonic over volume (GPa) | 28.0 | ±0.5 | the fit's range |
| Cp (J/(g K)) | 0.580 | ±0.001 | supercell, mesh and strain; the expansion's bar |
| Debye temperature of the hot limit, from the mean square frequency (K) | 1176 | not calculated | nothing |

The linear expansion of F2 at 300 K, to first order and in 10⁻⁶/K, is:

| Run | Along a | Along b | Along c | Least principal value | Middle | Greatest |
| --- | --- | --- | --- | --- | --- | --- |
| Main | 16.4 | 15.5 | 8.1 | −6.6 | 14.7 | 31.1 |
| Repeated with other settings | 15.3 | 15.1 | 8.9 | −7.4 | 14.7 | 31.3 |

As a test, six supercells were drawn from the harmonic phonons' own distribution of displacements, with zero-point motion. This is the rms force that the harmonic constants miss in them, as a share of the whole, at the first of 100, 300 and 600 K where it passes 40%. The test's supercell is smaller than the phonons', and has harmonic constants of its own. A large share need not shift an element's mean frequency much.

| T (K) | All atoms of F2 | O | S | Ti | Sn |
| --- | --- | --- | --- | --- | --- |
| 600 | 53% | 57% | 49% | 31% | 36% |

No bar covers anharmonicity beyond the quasi-harmonic level or the functional's error. With the force constants interpolated between the supercell's own wave vectors, F2 has imaginary modes down to 0.48i THz, which are left out of any sum that meets them. At q = (−1/29, 2/29, 7/29) in the conventional cell's reciprocal axes, interpolation gives 0.48i THz, and a supercell that holds that wave vector gives 0.41 THz. So that mode is an artefact of the interpolation. False softness tends to overstate the atoms' thermal motion, and makes other values that hang on the lowest modes less sure. In F2 53% of the rms force at 600 K isn't harmonic, so its values at that temperature and above are rough. No separate long-range electric term is added to the phonons, so the splitting of longitudinal from transverse optical modes is missing at Γ and rough near it. Values above room temperature assume that the phase survives.

## Thermal conductivity of the lattice of polymorph F2

The phonons here are calculated in the learned interatomic potential that was used for the structure search.

Phonons carry heat in two ways. Each mode travels as a particle until it is scattered, which gives κ = Σ c·v·v·τ/V from its heat capacity c, group velocity v and lifetime τ. Where branches lie closer together than their widths, heat also passes between them like a wave. That second part, the coherence, comes from the terms of the Green–Kubo formula that join two different branches at one wave vector, each weighted by a Lorentzian of their difference in frequency with the sum of their widths. It is negligible in simple crystals, but its share grows with temperature, and it can dominate in large or soft cells. Both need the modes' widths, and so the cubic part of the energy.

Polymorph F2's values are those of ordering F2-1 (P1, 40 atoms) alone. It stands for 100% of the weight at 300 K, which is its own and that of any other orderings that weren't calculated and are assigned to it. It is periodic, so disorder among the sites isn't included.

### Polymorph F2

The structure (40 atoms in the primitive cell) is at rest in the potential, and its harmonic constants come from a supercell of 2800 atoms.

#### How anharmonic it is

Six supercells were drawn at each temperature from the harmonic phonons' own distribution of displacements, with zero-point motion and without modes under 0.3 THz. The measure is the rms of the force that the harmonic constants miss, over the rms of the whole force. The test's supercell is smaller than the phonons', and has harmonic constants of its own. Perturbation theory is taken here to be rough where that passes 0.4.

| T (K) | All atoms | O | S | Ti | Sn |
| --- | --- | --- | --- | --- | --- |
| 100 | 0.235 | 0.244 | 0.228 | 0.190 | 0.199 |
| 300 | 0.364 | 0.386 | 0.350 | 0.225 | 0.277 |
| 600 | 0.528 | 0.571 | 0.487 | 0.308 | 0.357 |

#### Third-order force constants

Each atom of the primitive cell was moved by ±0.03 Å along each axis, together with each atom within 5.25 Å of it, in a supercell of 160 atoms. That took 67,680 supercells. From the force F on a third atom, Φ = −[F(+,+) − F(+,−) − F(−,+) + F(−,−)]/(4h²), where h is the step. The constants were kept for the 43,156 ordered sets of three atoms, the first in the primitive cell, that all lie within that range of one another. They should not depend on the order of the three, and averaging over the orders changed them by 0.23%. They should also sum to zero over any one atom, since moving the whole crystal costs nothing. The cut-off breaks that rule slightly, and restoring it changed them by 0.57%.

#### Widths

A mode decays into two others, or merges with one, at a rate given by the golden rule, and its width is that rate over 2π. The sum runs over a mesh of 144 wave vectors, of which 74 are distinct, with tetrahedra for the conservation of energy. Natural isotopes add a width that doesn't depend on temperature. Widths here are full widths in THz, and a lifetime is τ = 1/(2π × width). These are the optical modes at Γ. The rule fails for a mode that is wider than its frequency, and overstates the isotopes' width in a flat branch. No separate long-range electric term is added to the phonons, so the splitting of longitudinal from transverse optical modes is missing at Γ and rough near it.

| Mode | THz | Width at 100 K | 300 K | 600 K | From isotopes | Lifetime at 300 K (ps) |
| --- | --- | --- | --- | --- | --- | --- |
| 4 | 1.10 | 0.0268 | 0.0885 | 0.1793 | 0.0001 | 1.80 |
| 5 | 1.44 | 0.0245 | 0.0831 | 0.1689 | 0.0002 | 1.91 |
| 6 | 1.54 | 0.0481 | 0.1607 | 0.3256 | 0.0001 | 0.989 |
| 7 | 1.74 | 0.0348 | 0.1182 | 0.2398 | 0.0003 | 1.34 |
| 8 | 1.87 | 0.0415 | 0.1413 | 0.2868 | 0.0004 | 1.12 |
| 9 | 1.91 | 0.0350 | 0.1183 | 0.2401 | 0.0002 | 1.34 |
| 10 | 1.96 | 0.0238 | 0.0833 | 0.1701 | 0.0003 | 1.90 |
| 11 | 2.23 | 0.0416 | 0.1428 | 0.2906 | 0.0003 | 1.11 |
| 12 | 2.31 | 0.0526 | 0.1755 | 0.3557 | 0.0002 | 0.906 |
| 13 | 2.51 | 0.0460 | 0.1577 | 0.3209 | 0.0012 | 1.00 |
| 14 | 2.62 | 0.0605 | 0.1942 | 0.3916 | 0.0005 | 0.817 |
| 15 | 2.65 | 0.0525 | 0.1749 | 0.3546 | 0.0009 | 0.905 |
| 16 | 2.84 | 0.0963 | 0.3061 | 0.6178 | 0.0004 | 0.519 |
| 17 | 2.99 | 0.0642 | 0.2073 | 0.4190 | 0.0003 | 0.766 |
| 18 | 3.11 | 0.0563 | 0.1892 | 0.3839 | 0.0003 | 0.840 |
| 19 | 3.24 | 0.0545 | 0.1835 | 0.3730 | 0.0002 | 0.866 |
| 20 | 3.26 | 0.0557 | 0.1836 | 0.3724 | 0.0004 | 0.865 |
| 21 | 3.44 | 0.0750 | 0.2454 | 0.4986 | 0.0005 | 0.647 |
| 22 | 3.50 | 0.0582 | 0.1940 | 0.3947 | 0.0004 | 0.819 |
| 23 | 3.65 | 0.0678 | 0.2204 | 0.4474 | 0.0007 | 0.720 |
| 24 | 3.76 | 0.0797 | 0.2709 | 0.5527 | 0.0002 | 0.587 |
| 25 | 4.01 | 0.0751 | 0.2425 | 0.4919 | 0.0002 | 0.656 |
| 26 | 4.12 | 0.0665 | 0.2122 | 0.4310 | 0.0007 | 0.748 |
| 27 | 4.32 | 0.1027 | 0.3177 | 0.6411 | 0.0002 | 0.501 |
| 28 | 4.49 | 0.0997 | 0.3049 | 0.6145 | 0.0001 | 0.522 |
| 29 | 4.68 | 0.0592 | 0.1919 | 0.3900 | 0.0020 | 0.821 |
| 30 | 4.88 | 0.0878 | 0.2738 | 0.5526 | 0.0005 | 0.580 |
| 31 | 4.94 | 0.1247 | 0.3740 | 0.7510 | 0.0010 | 0.424 |
| 32 | 5.20 | 0.0790 | 0.2420 | 0.4891 | 0.0006 | 0.656 |
| 33 | 5.27 | 0.0874 | 0.2670 | 0.5386 | 0.0009 | 0.594 |
| 34 | 5.42 | 0.0721 | 0.2274 | 0.4610 | 0.0011 | 0.697 |
| 35 | 5.58 | 0.0897 | 0.2888 | 0.5881 | 0.0015 | 0.548 |
| 36 | 5.73 | 0.0675 | 0.2090 | 0.4235 | 0.0002 | 0.761 |
| 37 | 5.81 | 0.0718 | 0.2313 | 0.4715 | 0.0005 | 0.687 |
| 38 | 5.91 | 0.1005 | 0.2994 | 0.6025 | 0.0005 | 0.531 |
| 39 | 6.02 | 0.0884 | 0.2600 | 0.5220 | 0.0001 | 0.612 |
| 40 | 6.27 | 0.0635 | 0.2115 | 0.4348 | 0.0003 | 0.752 |
| 41 | 6.53 | 0.0826 | 0.2426 | 0.4875 | 0.0010 | 0.653 |
| 42 | 6.72 | 0.0783 | 0.2572 | 0.5306 | 0.0000 | 0.619 |
| 43 | 7.21 | 0.0728 | 0.2205 | 0.4504 | 0.0006 | 0.720 |
| 44 | 7.29 | 0.1025 | 0.3158 | 0.6411 | 0.0018 | 0.501 |
| 45 | 7.39 | 0.1027 | 0.3026 | 0.6118 | 0.0001 | 0.526 |
| 46 | 7.56 | 0.0909 | 0.2614 | 0.5254 | 0.0023 | 0.603 |
| 47 | 7.69 | 0.0755 | 0.2253 | 0.4588 | 0.0027 | 0.698 |
| 48 | 7.75 | 0.0904 | 0.2624 | 0.5293 | 0.0003 | 0.606 |
| 49 | 8.15 | 0.0827 | 0.2484 | 0.5084 | 0.0002 | 0.640 |
| 50 | 8.65 | 0.0506 | 0.1664 | 0.3474 | 0.0051 | 0.928 |
| 51 | 9.02 | 0.0936 | 0.2716 | 0.5563 | 0.0007 | 0.584 |
| 52 | 9.16 | 0.0973 | 0.2956 | 0.6120 | 0.0011 | 0.536 |
| 53 | 9.36 | 0.0666 | 0.2009 | 0.4159 | 0.0020 | 0.785 |
| 54 | 9.43 | 0.1317 | 0.3778 | 0.7782 | 0.0047 | 0.416 |
| 55 | 9.81 | 0.0888 | 0.2822 | 0.5991 | 0.0011 | 0.562 |
| 56 | 10.04 | 0.1079 | 0.3188 | 0.6583 | 0.0023 | 0.496 |
| 57 | 10.66 | 0.0961 | 0.2865 | 0.6033 | 0.0024 | 0.551 |
| 58 | 10.92 | 0.0884 | 0.2621 | 0.5383 | 0.0005 | 0.606 |
| 59 | 11.45 | 0.1551 | 0.3823 | 0.7675 | 0.0034 | 0.413 |
| 60 | 12.35 | 0.1113 | 0.3104 | 0.6482 | 0.0084 | 0.499 |
| 61 | 12.83 | 0.0547 | 0.1585 | 0.3200 | 0.0100 | 0.944 |
| 62 | 13.01 | 0.0550 | 0.1406 | 0.2814 | 0.0019 | 1.12 |
| 63 | 13.08 | 0.0451 | 0.1122 | 0.2233 | 0.0043 | 1.37 |
| 64 | 13.19 | 0.0568 | 0.1448 | 0.2881 | 0.0033 | 1.07 |
| 65 | 13.63 | 0.0652 | 0.1582 | 0.3132 | 0.0143 | 0.923 |
| 66 | 13.65 | 0.0846 | 0.2143 | 0.4285 | 0.0002 | 0.742 |
| 67 | 14.23 | 0.0541 | 0.1482 | 0.3030 | 0.0134 | 0.985 |
| 68 | 14.31 | 0.0626 | 0.1525 | 0.3050 | 0.0382 | 0.835 |
| 69 | 14.46 | 0.0516 | 0.1350 | 0.2736 | 0.0195 | 1.03 |
| 70 | 14.75 | 0.0858 | 0.2121 | 0.4245 | 0.0022 | 0.743 |
| 71 | 14.90 | 0.1153 | 0.2858 | 0.5725 | 0.0011 | 0.555 |
| 72 | 15.02 | 0.1003 | 0.2481 | 0.4955 | 0.0031 | 0.634 |
| 73 | 15.81 | 0.1340 | 0.2886 | 0.5738 | 0.0000 | 0.552 |
| 74 | 15.91 | 0.0053 | 0.0126 | 0.0249 | 0.0142 | 5.93 |
| 75 | 17.68 | 0.0295 | 0.0692 | 0.1361 | 0.0000 | 2.30 |
| 76 | 17.82 | 0.0994 | 0.2015 | 0.3812 | 0.0543 | 0.622 |
| 77 | 17.96 | 0.0285 | 0.0654 | 0.1285 | 0.0375 | 1.55 |
| 78 | 18.00 | 0.0450 | 0.0978 | 0.1889 | 0.0003 | 1.62 |
| 79 | 18.08 | 0.0442 | 0.0941 | 0.1824 | 0.0161 | 1.44 |
| 80 | 18.15 | 0.0804 | 0.1475 | 0.2741 | 0.0019 | 1.07 |
| 81 | 18.36 | 0.0366 | 0.0758 | 0.1451 | 0.0000 | 2.10 |
| 82 | 18.70 | 0.0754 | 0.1394 | 0.2601 | 0.0000 | 1.14 |
| 83 | 19.02 | 0.0732 | 0.1373 | 0.2555 | 0.0563 | 0.822 |
| 84 | 19.13 | 0.1013 | 0.1817 | 0.3362 | 0.0000 | 0.876 |
| 85 | 19.53 | 0.0584 | 0.1193 | 0.2413 | 0.0228 | 1.12 |
| 86 | 19.70 | 0.1244 | 0.2164 | 0.4047 | 0.0137 | 0.692 |
| 87 | 19.81 | 0.0953 | 0.1613 | 0.2978 | 0.0358 | 0.807 |
| 88 | 19.99 | 0.1196 | 0.2054 | 0.3848 | 0.0000 | 0.775 |
| 89 | 20.15 | 0.0976 | 0.1756 | 0.3313 | 0.0217 | 0.807 |
| 90 | 20.33 | 0.0878 | 0.1682 | 0.3313 | 0.0687 | 0.672 |
| 91 | 20.45 | 0.0991 | 0.1764 | 0.3340 | 0.0249 | 0.791 |
| 92 | 20.53 | 0.0931 | 0.1774 | 0.3422 | 0.0105 | 0.847 |
| 93 | 25.19 | 0.1414 | 0.2268 | 0.4104 | 0.0010 | 0.699 |
| 94 | 25.72 | 0.0351 | 0.0753 | 0.1536 | 0.0350 | 1.44 |
| 95 | 28.74 | 0.1035 | 0.2259 | 0.4385 | 0.0000 | 0.705 |
| 96 | 29.68 | 0.1443 | 0.2898 | 0.5548 | 0.0010 | 0.547 |
| 97 | 29.95 | 0.1573 | 0.3421 | 0.6694 | 0.0085 | 0.454 |
| 98 | 30.23 | 0.1645 | 0.3106 | 0.5803 | 0.0235 | 0.476 |
| 99 | 30.70 | 0.0462 | 0.1215 | 0.2446 | 0.2923 | 0.385 |
| 100 | 31.01 | 0.0706 | 0.1549 | 0.3015 | 0.1681 | 0.493 |
| 101 | 31.10 | 0.0726 | 0.1589 | 0.3080 | 0.0000 | 1.00 |
| 102 | 31.62 | 0.0688 | 0.1736 | 0.3455 | 0.0272 | 0.793 |
| 103 | 31.79 | 0.1383 | 0.2668 | 0.5034 | 0.0431 | 0.514 |
| 104 | 31.87 | 0.0752 | 0.1665 | 0.3239 | 0.0318 | 0.803 |
| 105 | 31.98 | 0.0635 | 0.1806 | 0.3652 | 0.0111 | 0.830 |
| 106 | 32.24 | 0.0762 | 0.1737 | 0.3359 | 0.0393 | 0.747 |
| 107 | 32.46 | 0.1061 | 0.2541 | 0.4980 | 0.0064 | 0.611 |
| 108 | 32.55 | 0.1144 | 0.3479 | 0.7072 | 0.0193 | 0.433 |
| 109 | 33.25 | 0.1142 | 0.2578 | 0.4944 | 0.0113 | 0.592 |
| 110 | 33.71 | 0.0924 | 0.2248 | 0.4354 | 0.0108 | 0.676 |
| 111 | 34.39 | 0.1333 | 0.3406 | 0.6660 | 0.0057 | 0.460 |
| 112 | 35.00 | 0.0073 | 0.0252 | 0.0541 | 0.0031 | 5.63 |
| 113 | 35.74 | 0.1417 | 0.2728 | 0.4942 | 0.0256 | 0.533 |
| 114 | 36.25 | 0.1021 | 0.2013 | 0.3688 | 0.0106 | 0.751 |
| 115 | 37.09 | 0.0918 | 0.1831 | 0.3358 | 0.0186 | 0.789 |
| 116 | 37.47 | 0.1853 | 0.3464 | 0.6199 | 0.0000 | 0.459 |
| 117 | 39.42 | 0.1026 | 0.1768 | 0.3063 | 0.0755 | 0.631 |
| 118 | 39.83 | 0.1150 | 0.1570 | 0.2485 | 0.0669 | 0.711 |
| 119 | 40.40 | 0.0284 | 0.0509 | 0.0894 | 0.1831 | 0.680 |
| 120 | 40.43 | 0.1130 | 0.1695 | 0.2795 | 0.0530 | 0.716 |

Over the whole mesh at 300 K, with the branches numbered by frequency and the means weighted by heat capacity:

| Branch | Mean THz | Heat capacity (kJ/(m³ K)) | Mean speed (km/s) | Mean width (THz) | Particle conductivity (mW/(m K)) |
| --- | --- | --- | --- | --- | --- |
| 1 | 0.93 | 24.5 | 1.624 | 0.1025 | 142.1 |
| 2 | 1.14 | 25.0 | 1.187 | 0.0835 | 79.3 |
| 3 | 1.35 | 24.9 | 1.007 | 0.0830 | 42.3 |
| 4 | 1.50 | 25.1 | 0.772 | 0.1035 | 12.4 |
| 5 | 1.66 | 25.1 | 0.629 | 0.1162 | 6.0 |
| 6 | 1.76 | 25.0 | 0.557 | 0.1234 | 5.1 |
| 7 | 1.87 | 25.0 | 0.481 | 0.1312 | 3.2 |
| 8 | 2.02 | 25.0 | 0.507 | 0.1261 | 3.5 |
| 9 | 2.16 | 25.0 | 0.589 | 0.1327 | 4.7 |
| 10 | 2.28 | 24.9 | 0.583 | 0.1426 | 4.2 |
| 11 | 2.40 | 24.9 | 0.555 | 0.1543 | 3.5 |
| 12 | 2.51 | 24.9 | 0.534 | 0.1638 | 3.0 |
| 13 | 2.62 | 24.8 | 0.520 | 0.1637 | 2.8 |
| 14 | 2.72 | 24.8 | 0.474 | 0.1791 | 2.1 |
| 15 | 2.81 | 24.8 | 0.488 | 0.2002 | 2.0 |
| 16 | 2.95 | 24.7 | 0.604 | 0.2103 | 3.1 |
| 17 | 3.07 | 24.7 | 0.495 | 0.2150 | 2.0 |
| 18 | 3.20 | 24.7 | 0.484 | 0.2072 | 1.9 |
| 19 | 3.34 | 24.6 | 0.398 | 0.2004 | 1.4 |
| 20 | 3.43 | 24.6 | 0.403 | 0.2118 | 1.2 |
| 21 | 3.58 | 24.5 | 0.534 | 0.2111 | 2.5 |
| 22 | 3.69 | 24.5 | 0.489 | 0.2138 | 1.8 |
| 23 | 3.82 | 24.4 | 0.564 | 0.2131 | 2.6 |
| 24 | 3.99 | 24.4 | 0.506 | 0.2068 | 2.1 |
| 25 | 4.19 | 24.3 | 0.489 | 0.2205 | 1.7 |
| 26 | 4.32 | 24.2 | 0.538 | 0.2258 | 2.0 |
| 27 | 4.50 | 24.1 | 0.441 | 0.2477 | 1.3 |
| 28 | 4.63 | 24.1 | 0.421 | 0.2386 | 1.2 |
| 29 | 4.77 | 24.0 | 0.378 | 0.2477 | 1.0 |
| 30 | 4.88 | 24.0 | 0.383 | 0.2684 | 0.9 |
| 31 | 5.03 | 23.9 | 0.371 | 0.2934 | 0.8 |
| 32 | 5.15 | 23.8 | 0.360 | 0.2843 | 0.7 |
| 33 | 5.25 | 23.8 | 0.321 | 0.2713 | 0.6 |
| 34 | 5.39 | 23.7 | 0.370 | 0.2387 | 0.8 |
| 35 | 5.55 | 23.6 | 0.416 | 0.2586 | 1.0 |
| 36 | 5.68 | 23.5 | 0.409 | 0.2439 | 1.1 |
| 37 | 5.82 | 23.5 | 0.354 | 0.2304 | 0.8 |
| 38 | 5.93 | 23.4 | 0.313 | 0.2531 | 0.7 |
| 39 | 6.08 | 23.3 | 0.352 | 0.2753 | 0.7 |
| 40 | 6.34 | 23.1 | 0.377 | 0.2241 | 1.0 |
| 41 | 6.54 | 23.0 | 0.305 | 0.2262 | 0.6 |
| 42 | 6.87 | 22.8 | 0.363 | 0.2603 | 0.7 |
| 43 | 7.11 | 22.7 | 0.432 | 0.2472 | 1.1 |
| 44 | 7.28 | 22.5 | 0.336 | 0.2567 | 0.8 |
| 45 | 7.46 | 22.4 | 0.343 | 0.2407 | 0.7 |
| 46 | 7.59 | 22.3 | 0.289 | 0.2550 | 0.5 |
| 47 | 7.72 | 22.2 | 0.315 | 0.2375 | 0.6 |
| 48 | 7.87 | 22.1 | 0.349 | 0.2557 | 0.7 |
| 49 | 8.06 | 22.0 | 0.404 | 0.2484 | 0.9 |
| 50 | 8.59 | 21.6 | 0.360 | 0.2485 | 0.7 |
| 51 | 9.07 | 21.2 | 0.302 | 0.2730 | 0.6 |
| 52 | 9.20 | 21.1 | 0.402 | 0.2711 | 0.9 |
| 53 | 9.40 | 20.9 | 0.463 | 0.2867 | 1.0 |
| 54 | 9.63 | 20.8 | 0.596 | 0.2935 | 1.6 |
| 55 | 9.88 | 20.6 | 0.657 | 0.3202 | 3.2 |
| 56 | 10.22 | 20.3 | 0.911 | 0.3260 | 4.4 |
| 57 | 10.68 | 19.9 | 0.521 | 0.3052 | 1.3 |
| 58 | 10.92 | 19.7 | 0.766 | 0.2947 | 4.0 |
| 59 | 11.43 | 19.2 | 0.950 | 0.3269 | 5.2 |
| 60 | 12.07 | 18.6 | 1.172 | 0.2832 | 9.3 |
| 61 | 12.79 | 18.0 | 0.160 | 0.1743 | 0.2 |
| 62 | 12.92 | 17.9 | 0.188 | 0.1228 | 0.4 |
| 63 | 13.11 | 17.7 | 0.176 | 0.1529 | 0.2 |
| 64 | 13.25 | 17.6 | 0.182 | 0.1291 | 0.3 |
| 65 | 13.60 | 17.2 | 0.138 | 0.2249 | 0.1 |
| 66 | 13.83 | 17.0 | 0.281 | 0.1847 | 0.6 |
| 67 | 14.21 | 16.7 | 0.178 | 0.1901 | 0.2 |
| 68 | 14.30 | 16.6 | 0.091 | 0.2209 | 0.0 |
| 69 | 14.41 | 16.5 | 0.139 | 0.1652 | 0.1 |
| 70 | 14.79 | 16.1 | 0.147 | 0.2874 | 0.1 |
| 71 | 14.95 | 16.0 | 0.236 | 0.2669 | 0.2 |
| 72 | 15.10 | 15.8 | 0.255 | 0.2333 | 0.3 |
| 73 | 15.84 | 15.1 | 0.090 | 0.2683 | 0.0 |
| 74 | 15.98 | 15.0 | 0.131 | 0.1035 | 0.2 |
| 75 | 17.72 | 13.4 | 0.109 | 0.2042 | 0.1 |
| 76 | 17.83 | 13.3 | 0.119 | 0.1974 | 0.1 |
| 77 | 17.95 | 13.2 | 0.117 | 0.1374 | 0.1 |
| 78 | 18.07 | 13.1 | 0.159 | 0.1178 | 0.2 |
| 79 | 18.12 | 13.1 | 0.106 | 0.1325 | 0.1 |
| 80 | 18.24 | 13.0 | 0.167 | 0.2087 | 0.1 |
| 81 | 18.43 | 12.8 | 0.132 | 0.1540 | 0.1 |
| 82 | 18.83 | 12.4 | 0.199 | 0.2289 | 0.2 |
| 83 | 19.03 | 12.3 | 0.077 | 0.2643 | 0.0 |
| 84 | 19.22 | 12.1 | 0.188 | 0.2087 | 0.1 |
| 85 | 19.50 | 11.9 | 0.134 | 0.1847 | 0.1 |
| 86 | 19.68 | 11.7 | 0.210 | 0.2336 | 0.1 |
| 87 | 19.83 | 11.6 | 0.184 | 0.2518 | 0.1 |
| 88 | 20.03 | 11.4 | 0.143 | 0.2605 | 0.1 |
| 89 | 20.14 | 11.3 | 0.188 | 0.2262 | 0.1 |
| 90 | 20.28 | 11.2 | 0.190 | 0.2246 | 0.1 |
| 91 | 20.52 | 11.0 | 0.176 | 0.2147 | 0.1 |
| 92 | 20.62 | 10.9 | 0.137 | 0.2789 | 0.1 |
| 93 | 25.32 | 7.5 | 0.344 | 0.2680 | 0.2 |
| 94 | 25.70 | 7.2 | 0.793 | 0.1613 | 2.7 |
| 95 | 28.85 | 5.4 | 0.190 | 0.3600 | 0.1 |
| 96 | 29.98 | 4.9 | 0.532 | 0.2763 | 0.4 |
| 97 | 30.26 | 4.7 | 0.387 | 0.3131 | 0.2 |
| 98 | 30.58 | 4.6 | 0.524 | 0.3729 | 0.5 |
| 99 | 30.76 | 4.5 | 0.197 | 0.2914 | 0.1 |
| 100 | 31.01 | 4.4 | 0.287 | 0.2599 | 0.1 |
| 101 | 31.39 | 4.2 | 0.575 | 0.1916 | 0.6 |
| 102 | 31.63 | 4.1 | 0.270 | 0.2298 | 0.1 |
| 103 | 31.79 | 4.1 | 0.272 | 0.2195 | 0.1 |
| 104 | 31.92 | 4.0 | 0.185 | 0.2726 | 0.1 |
| 105 | 32.18 | 3.9 | 0.253 | 0.2445 | 0.1 |
| 106 | 32.32 | 3.9 | 0.278 | 0.3387 | 0.1 |
| 107 | 32.77 | 3.7 | 0.509 | 0.3212 | 0.2 |
| 108 | 33.00 | 3.6 | 0.658 | 0.2639 | 0.6 |
| 109 | 33.64 | 3.4 | 0.932 | 0.3274 | 0.7 |
| 110 | 34.11 | 3.2 | 1.069 | 0.3618 | 1.0 |
| 111 | 34.79 | 3.0 | 0.826 | 0.2735 | 1.0 |
| 112 | 35.10 | 2.9 | 0.494 | 0.2550 | 0.3 |
| 113 | 35.80 | 2.7 | 0.746 | 0.3545 | 0.3 |
| 114 | 36.38 | 2.5 | 1.169 | 0.3756 | 0.6 |
| 115 | 36.80 | 2.4 | 1.176 | 0.2683 | 0.8 |
| 116 | 37.63 | 2.2 | 0.698 | 0.4130 | 0.3 |
| 117 | 39.24 | 1.9 | 0.664 | 0.3901 | 0.2 |
| 118 | 39.95 | 1.7 | 0.455 | 0.4677 | 0.1 |
| 119 | 40.23 | 1.7 | 0.300 | 0.5291 | 0.1 |
| 120 | 40.49 | 1.6 | 0.710 | 0.3398 | 0.4 |

The heat capacity comes to 1.96 MJ/(m³ K), and the last column to 0.407 W/(m K). The mean mode moves at 0.44 km/s and has a width of 0.22 THz, against a mean spacing between branches of 41.08/120 = 0.34 THz. Weighted by the particle conductivity, the median speed is 2.54 km/s, the median lifetime 3.2 ps and the median mean free path 7.9 nm.

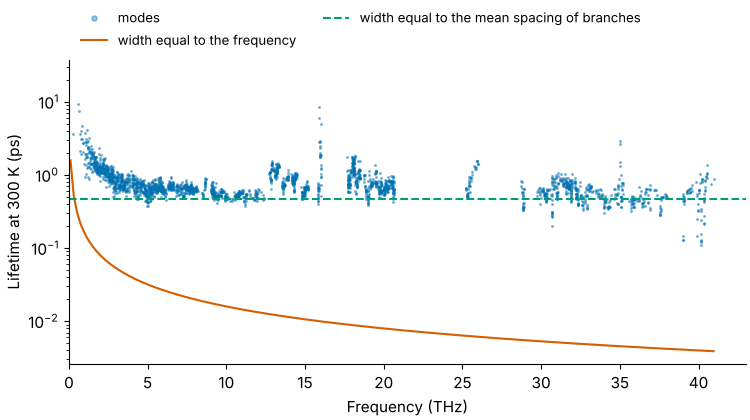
The lifetimes at 300 K of 2,500 modes of F2, picked at random from the mesh's distinct wave vectors. Modes below the dashed line overlap their neighbours, as do some above it where branches crowd. Below the solid line a mode would hardly oscillate, and none of those drawn lies there.

#### The conductivity

Conductivities are in W/(m K). x, y and z are the Cartesian axes in which the conventional cell's unit vectors are a = (1.000, 0.000, 0.000), b = (−0.038, 0.999, 0.000), c = (−0.121, −0.074, 0.990).

| T (K) | xx | yy | zz | yz | xz | xy | Mean as particles | Mean between branches | Mean in total | Width ÷ frequency, capped at 100%, mean by heat capacity |
| --- | --- | --- | --- | --- | --- | --- | --- | --- | --- | --- |
| 50 | 3.265 | 2.635 | 1.849 | −0.139 | 0.189 | 0.102 | 2.536 | 0.047 | 2.583 | 0.8% |
| 100 | 1.648 | 1.238 | 0.967 | −0.065 | 0.066 | 0.057 | 1.140 | 0.144 | 1.284 | 1.7% |
| 150 | 1.279 | 0.906 | 0.773 | −0.050 | 0.034 | 0.037 | 0.764 | 0.222 | 0.986 | 2.4% |
| 200 | 1.122 | 0.769 | 0.700 | −0.043 | 0.019 | 0.027 | 0.584 | 0.280 | 0.864 | 2.9% |
| 300 | 0.987 | 0.668 | 0.659 | −0.035 | 0.004 | 0.016 | 0.407 | 0.365 | 0.771 | 3.9% |
| 400 | 0.936 | 0.646 | 0.662 | −0.030 | −0.004 | 0.011 | 0.319 | 0.429 | 0.748 | 4.8% |
| 500 | 0.913 | 0.649 | 0.676 | −0.025 | −0.010 | 0.007 | 0.265 | 0.481 | 0.746 | 5.7% |
| 600 | 0.902 | 0.662 | 0.691 | −0.021 | −0.013 | 0.005 | 0.228 | 0.524 | 0.752 | 6.5% |
| 750 | 0.894 | 0.686 | 0.714 | −0.016 | −0.016 | 0.002 | 0.188 | 0.576 | 0.765 | 7.9% |
| 900 | 0.892 | 0.712 | 0.735 | −0.011 | −0.017 | −0.001 | 0.160 | 0.620 | 0.780 | 9.3% |

At 300 K the principal values are 0.628, 0.699 and 0.988, and the terms between branches give 47% of the mean. From 300 to 600 K the mean goes as T to the power −0.04, where particles with a classical heat capacity would give −1. The value at 50 K hangs on few modes, and is the least sure.

With the heat capacity C, the mean conductivity gives the diffusivity κ/C, which sets how fast a change of temperature spreads, and the effusivity √(κC), which sets how much heat a surface takes up.

| T (K) | κ (W/(m K)) | C (MJ/(m³ K)) | Diffusivity (mm²/s) | Effusivity (W √s/(m² K)) |
| --- | --- | --- | --- | --- |
| 100 | 1.28 | 0.939 | 1.37 | 1100 |
| 300 | 0.771 | 1.96 | 0.394 | 1230 |
| 600 | 0.752 | 2.58 | 0.292 | 1390 |

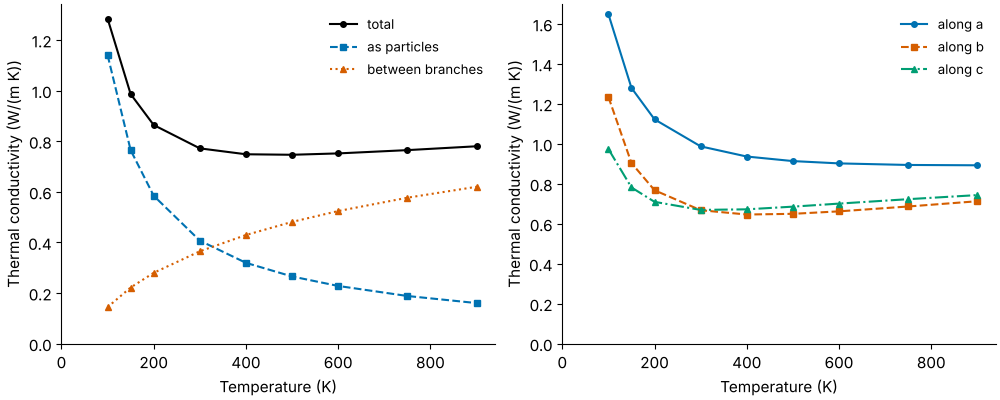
The lattice's thermal conductivity of F2, from the first run (on a mesh, with Lorentzian lines), as the mean over directions with its two parts (left), and in total along the conventional cell's axes (right).

#### Which phonons carry it

| Frequency (THz) | Particle conductivity at 300 K (mW/(m K)) |
| --- | --- |
| 0.00 to 2.05 | 294.4 |
| 2.05 to 4.11 | 40.6 |
| 4.11 to 6.16 | 15.4 |
| 6.16 to 8.22 | 7.6 |
| 8.22 to 10.27 | 10.4 |
| 10.27 to 12.33 | 17.1 |
| 12.33 to 14.38 | 6.8 |
| 14.38 to 16.44 | 0.9 |
| 16.44 to 18.49 | 0.7 |
| 18.49 to 20.55 | 1.1 |
| 20.55 to 22.60 | 0.1 |
| 22.60 to 24.65 | 0.0 |
| 24.65 to 26.71 | 2.9 |
| 26.71 to 28.76 | 0.0 |
| 28.76 to 30.82 | 1.2 |
| 30.82 to 32.87 | 1.6 |
| 32.87 to 34.93 | 3.0 |
| 34.93 to 36.98 | 1.8 |
| 36.98 to 39.04 | 0.6 |
| 39.04 to 41.09 | 0.7 |

| Mean free path up to (nm) | Share of the particle conductivity |
| --- | --- |
| 0.12 | 0.3% |
| 0.24 | 2.5% |
| 0.48 | 9.9% |
| 0.96 | 21.9% |
| 1.9 | 33.9% |
| 3.9 | 42.1% |
| 7.7 | 49.6% |
| 15 | 61.6% |
| 31 | 81.9% |

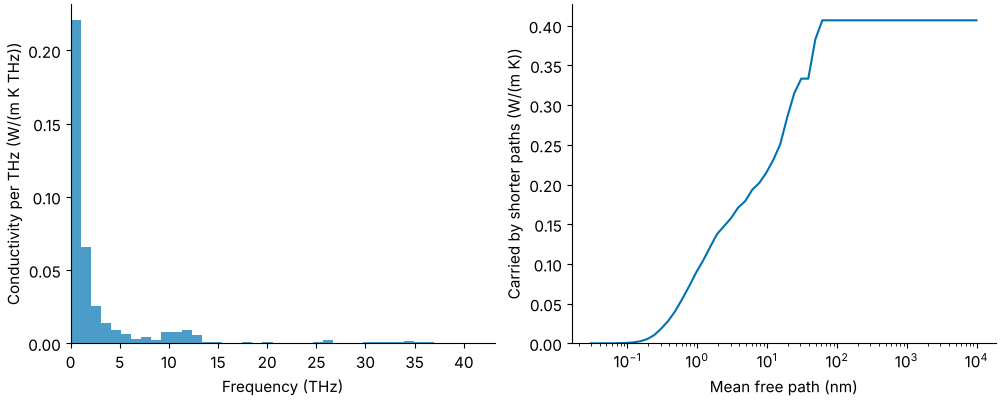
Which phonons of F2 carry the particle part of the conductivity at 300 K, by frequency (left) and accumulated over mean free path (right). Half of it comes from under 0.8 THz, and half from paths shorter than 7.9 nm.

Walls a distance L apart add a rate of about v/L to each mode. This is the mean conductivity with them, taking the terms between branches as unchanged, beside that of an isotopically pure crystal.

| T (K) | Large crystal | L = 10 nm | L = 30 nm | L = 100 nm | L = 1,000 nm | No isotopes |
| --- | --- | --- | --- | --- | --- | --- |
| 100 | 1.28 | 0.526 | 0.720 | 0.952 | 1.23 | 1.29 |
| 300 | 0.771 | 0.601 | 0.668 | 0.725 | 0.766 | 0.776 |
| 600 | 0.752 | 0.687 | 0.718 | 0.739 | 0.750 | 0.755 |

#### Convergence

At 300 K, as means over directions in W/(m K):

| Run | Wave vectors | Range of the constants (Å) | As particles | Between branches | Total |
| --- | --- | --- | --- | --- | --- |
| Main | 144 | 5.25 | 0.407 | 0.365 | 0.771 |
| Coarser mesh | 54 | 5.25 | 0.291 | 0.351 | 0.641 |
| Coarser mesh and shorter range | 54 | 4.30 | 0.263 | 0.360 | 0.623 |

The runs' differences give an error bar on the mean at 300 K. Where the finer mesh gives more, what a mesh misses is taken to go as its spacing.

| Source | Arithmetic | Change (W/(m K)) |
| --- | --- | --- |
| Mesh, carried on to an endless one | (0.771 − 0.641)/(∛(144/54) − 1) | 0.336 |
| Range of the constants | 0.623 − 0.641 | −0.018 |

The root of the sum of their squares is 0.336 W/(m K).

A finite mesh misses the longest sound waves, and relaxation times treat collisions that keep the crystal momentum as if they resisted the flow. Both tend to make the value too low, and leaving out four-phonon scattering and defects makes it too high.

### The polymorph's values

At 300 K the mean is 0.8 ± 0.3 W/(m K). That bar is the mean's alone, and covers the mesh and the range of the third-order constants, but those constants weren't tested against DFT for F2. It doesn't cover the harmonic supercell's size, four-phonon scattering, the shift of frequencies with temperature or defects, which may matter more.

At 300 K F2 conducts 0.987, 0.667 and 0.669 W/(m K) along its conventional axes a, b and c. Half of its particle part comes from mean free paths under 7.9 nm, and grains of 30 nm would bring the mean down to 0.668 W/(m K).

The formula for the coherence counts beating within one layer, chain or molecular unit as flow, even where no force joins that unit to the next. So it can overstate the conductivity across weak bonds, and with it the mean, which the bar doesn't cover. In F2 a coarser mesh changes the value at 300 K by −17%, so it isn't converged to better than that. With the force constants interpolated between the supercell's own wave vectors, F2 has imaginary modes down to 0.48i THz, which are left out of any sum that meets them. At q = (−1/29, 2/29, 7/29) in the conventional cell's reciprocal axes, interpolation gives 0.48i THz, and a supercell that holds that wave vector gives 0.41 THz. So that mode is an artefact of the interpolation. False softness tends to overstate the atoms' thermal motion, and makes other values that hang on the lowest modes less sure. In F2 53% of the rms force at 600 K isn't harmonic, so its values at that temperature and above are rough. No separate long-range electric term is added to the phonons, so the splitting of longitudinal from transverse optical modes is missing at Γ and rough near it. The values are for a perfect crystal, and assume that the phase survives at each temperature.

The terms between branches here have Lorentzian lines, which overstate the pairs of modes that lie far apart in frequency. A rough test took the modes as damped oscillators instead, with 16 wave vectors, a small supercell and the widths found before. At 300 K it lowers the mean conductivity of F2 by 7%, or 10% in the worst direction. So the values with Lorentzians are probably too high by about that much, which their bars don't cover.

Further known sources of error: the Lorentzian lines, which overstate the terms between branches; the mesh of k-points or wave vectors.

## Powder patterns and thermal motion of polymorph F2

DFT here is VASP in r²SCAN+rVV10.

The phonons here are calculated in the learned interatomic potential that was used for the structure search.

A powder pattern is how a laboratory would recognise the phase. The lines' places follow from the cell by Bragg's law, λ = 2d sin θ, and their strengths from the structure factor F = Σ f·exp(−2π² g·U·g)·exp(2πi g·r), summed over the atoms. Here g is the reciprocal vector of length 1/d, r an atom's place, U its tensor of mean square displacements, and f its scattering strength. For X-rays f starts at the atomic number and falls with sin θ/λ, and for neutrons it's a fixed length, which doesn't grow with the atomic number. Both come from standard tables for neutral, natural atoms. The wavelength is set to λ = 1.5406 Å (copper Kα₁) throughout.

Polymorph F2's values are those of ordering F2-1 (P1, 40 atoms) alone. It stands for 100% of the weight at 300 K, which is its own and that of any other orderings that weren't calculated and are assigned to it. It is periodic, so disorder among the sites isn't included.

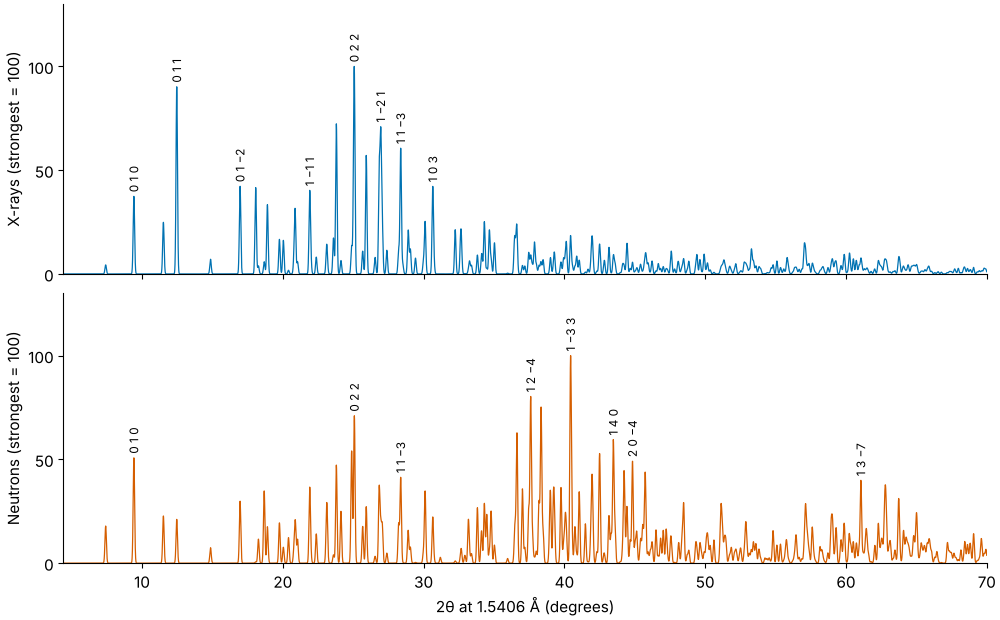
The calculated powder pattern of F2, for X-rays (top) and neutrons (bottom). Lines are given a full width of 0.12°, and some strong peaks are labelled, in the conventional cell of F2, by the reflection that adds the most at their top.

### Polymorph F2

DFT's static cell, in P1, has a = 4.915, b = 9.363 and c = 11.989 Å, with α = 93.9°, β = 97.0° and γ = 92.4°. The thermal strain comes from the learned potential's phonons in twelve strained cells. To first order it is the elastic compliance times Σ E·γ/V, where E is a mode's energy with its zero-point part, γ its Grüneisen tensor and V the volume. At 300 K that gives 0.64%, 0.59% and 0.41% along a, b and c. The cell then has a = 4.946, b = 9.418 and c = 12.038 Å, with α = 94.4°, β = 96.9° and γ = 92.0°, which is 1.6% larger in volume. The fractional coordinates are left as DFT's.

#### Thermal motion

An atom of mass m has U = Σ E·e·e*/(m·ω²), averaged over the mesh's wave vectors and summed over the branches, where E is a mode's energy with its zero-point part and e the atom's part of its eigenvector. These come from the learned potential's harmonic phonons, on a mesh of 12×6×6. A finite mesh misses a little of the longest waves' motion. At 300 K the distinct sites have the following, in Å², with B = 8π²U for the mean.

| Element and Wyckoff letter | x | y | z | Least U | Middle | Greatest | Mean U | B |
| --- | --- | --- | --- | --- | --- | --- | --- | --- |
| O a | 0.1789 | 0.2743 | 0.9968 | 0.0136 | 0.0272 | 0.0388 | 0.0265 | 2.09 |
| O a | 0.6850 | 0.6683 | 0.5491 | 0.0073 | 0.0164 | 0.0266 | 0.0168 | 1.32 |
| O a | 0.2106 | 0.9836 | 0.3209 | 0.0108 | 0.0218 | 0.0343 | 0.0223 | 1.76 |
| O a | 0.8751 | 0.8149 | 0.3729 | 0.0098 | 0.0146 | 0.0173 | 0.0139 | 1.10 |
| O a | 0.4865 | 0.7796 | 0.7045 | 0.0098 | 0.0213 | 0.0241 | 0.0184 | 1.45 |
| O a | 0.7243 | 0.1619 | 0.9357 | 0.0116 | 0.0174 | 0.0463 | 0.0251 | 1.98 |
| O a | 0.2390 | 0.5787 | 0.0466 | 0.0072 | 0.0163 | 0.0260 | 0.0165 | 1.30 |
| O a | 0.0726 | 0.2737 | 0.3827 | 0.0105 | 0.0184 | 0.0234 | 0.0175 | 1.38 |
| O a | 0.1630 | 0.0962 | 0.5885 | 0.0128 | 0.0186 | 0.0374 | 0.0229 | 1.81 |
| O a | 0.1847 | 0.0353 | 0.7842 | 0.0128 | 0.0228 | 0.0329 | 0.0228 | 1.80 |
| O a | 0.4335 | 0.4533 | 0.4008 | 0.0103 | 0.0120 | 0.0165 | 0.0129 | 1.02 |
| O a | 0.2516 | 0.7937 | 0.9406 | 0.0115 | 0.0272 | 0.0315 | 0.0234 | 1.85 |
| O a | 0.8259 | 0.6041 | 0.7347 | 0.0101 | 0.0142 | 0.0196 | 0.0146 | 1.16 |
| O a | 0.3367 | 0.7516 | 0.3814 | 0.0100 | 0.0195 | 0.0269 | 0.0188 | 1.48 |
| O a | 0.8801 | 0.3652 | 0.8440 | 0.0083 | 0.0180 | 0.0358 | 0.0207 | 1.64 |
| O a | 0.3613 | 0.5327 | 0.6399 | 0.0092 | 0.0118 | 0.0205 | 0.0138 | 1.09 |
| O a | 0.7547 | 0.3897 | 0.0318 | 0.0118 | 0.0140 | 0.0249 | 0.0169 | 1.33 |
| O a | 0.0815 | 0.7693 | 0.1988 | 0.0110 | 0.0130 | 0.0259 | 0.0166 | 1.31 |
| O a | 0.1044 | 0.4337 | 0.2333 | 0.0084 | 0.0137 | 0.0222 | 0.0148 | 1.17 |
| O a | 0.5981 | 0.0799 | 0.7003 | 0.0124 | 0.0172 | 0.0210 | 0.0169 | 1.33 |
| O a | 0.6656 | 0.6810 | 0.0035 | 0.0094 | 0.0103 | 0.0215 | 0.0137 | 1.08 |
| O a | 0.9769 | 0.5234 | 0.4134 | 0.0095 | 0.0109 | 0.0195 | 0.0133 | 1.05 |
| O a | 0.3426 | 0.5585 | 0.8577 | 0.0081 | 0.0160 | 0.0262 | 0.0167 | 1.32 |
| O a | 0.3198 | 0.2754 | 0.7419 | 0.0109 | 0.0145 | 0.0264 | 0.0173 | 1.36 |
| O a | 0.8828 | 0.3569 | 0.6080 | 0.0096 | 0.0165 | 0.0184 | 0.0148 | 1.17 |
| O a | 0.6334 | 0.5933 | 0.2355 | 0.0071 | 0.0117 | 0.0210 | 0.0133 | 1.05 |
| O a | 0.5537 | 0.2123 | 0.2266 | 0.0343 | 0.0461 | 0.0564 | 0.0456 | 3.60 |
| O a | 0.6553 | 0.9771 | 0.1438 | 0.0322 | 0.0763 | 0.1501 | 0.0862 | 6.80 |
| S a | 0.1269 | 0.8357 | 0.3167 | 0.0098 | 0.0110 | 0.0132 | 0.0113 | 0.89 |
| S a | 0.9017 | 0.2946 | 0.9532 | 0.0088 | 0.0125 | 0.0161 | 0.0125 | 0.98 |
| S a | 0.5843 | 0.6475 | 0.6579 | 0.0068 | 0.0100 | 0.0110 | 0.0093 | 0.73 |
| S a | 0.3107 | 0.1211 | 0.7039 | 0.0100 | 0.0136 | 0.0140 | 0.0125 | 0.99 |
| S a | 0.3640 | 0.6568 | 0.9582 | 0.0074 | 0.0095 | 0.0136 | 0.0101 | 0.80 |
| S a | 0.1426 | 0.4187 | 0.3564 | 0.0074 | 0.0099 | 0.0126 | 0.0100 | 0.79 |
| S a | 0.4623 | 0.0880 | 0.1522 | 0.0195 | 0.0342 | 0.0399 | 0.0312 | 2.46 |
| Ti a | 0.0745 | 0.4394 | 0.7250 | 0.0076 | 0.0100 | 0.0126 | 0.0101 | 0.79 |
| Ti a | 0.6499 | 0.6356 | 0.3801 | 0.0066 | 0.0095 | 0.0159 | 0.0107 | 0.84 |
| Sn a | 0.8948 | 0.5733 | 0.1235 | 0.0062 | 0.0094 | 0.0132 | 0.0096 | 0.76 |
| Sn a | 0.7809 | 0.1756 | 0.4959 | 0.0106 | 0.0161 | 0.0254 | 0.0174 | 1.37 |
| Sn a | 0.7837 | 0.9474 | 0.8475 | 0.0114 | 0.0162 | 0.0201 | 0.0159 | 1.25 |

| T (K) | Mean U of O | Mean U of S | Mean U of Ti | Mean U of Sn |
| --- | --- | --- | --- | --- |
| 0 | 0.0045 | 0.0023 | 0.0018 | 0.0017 |
| 100 | 0.0085 | 0.0052 | 0.0040 | 0.0050 |
| 200 | 0.0147 | 0.0095 | 0.0071 | 0.0096 |
| 300 | 0.0212 | 0.0138 | 0.0104 | 0.0143 |
| 400 | 0.0278 | 0.0183 | 0.0137 | 0.0190 |
| 600 | 0.0413 | 0.0272 | 0.0203 | 0.0284 |
| 900 | 0.0615 | 0.0406 | 0.0304 | 0.0425 |

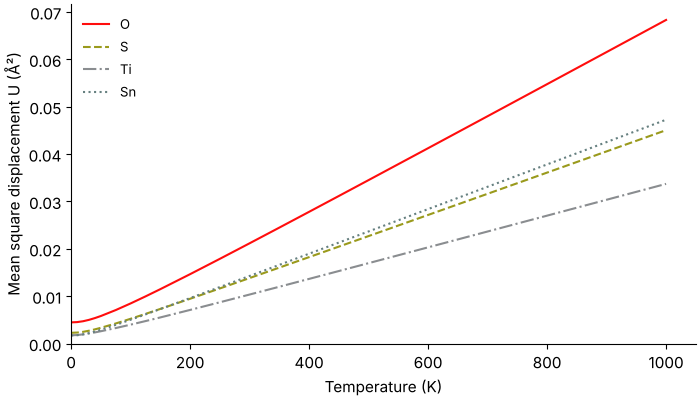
The harmonic mean square displacement along one direction in F2, averaged over directions and over each element's atoms. What remains at 0 K is zero-point motion.

#### The strongest X-ray line, worked through

For 0 1 1, d = 7.0957 Å, so 2θ = 12.46° and sin θ/λ = 0.0705 per Å. Each element's sum is over its atoms in the calculated cell of 40, and holds their phases and thermal factors.

| Element | f (electrons) | Sum, real part | Imaginary part |
| --- | --- | --- | --- |
| O | 7.61 | 1.749 | 0.484 |
| S | 15.02 | 0.169 | 1.203 |
| Ti | 20.50 | 1.500 | 0.953 |
| Sn | 48.00 | −0.520 | −2.770 |

Adding f times each sum gives |F| = 94.2 electrons. The line's strength is |F|² times the number of equivalent reflections, 2, times the Lorentz and polarisation factor (1 + cos²2θ)/(sin²θ·cos θ) = 166.7. Neutrons have the same form without the factor 1 + cos²2θ.

#### Lines

From 2θ = 3.1° to 70°, 444 distinct reflections reach 1% of the strongest for X-rays or for neutrons. These are the 150 strongest. Reflections that overlap are listed apart.

| h k l | d (Å) | 2θ (°) | Equivalents | X-ray F (electrons) | X-ray strength (strongest = 100) | Neutron F (fm) | Neutron strength (strongest = 100) |
| --- | --- | --- | --- | --- | --- | --- | --- |
| 0 0 1 | 11.9105 | 7.42 | 2 | 12.3 | 4.8 | 7.9 | 25.6 |
| 0 1 0 | 9.3811 | 9.42 | 2 | 45.7 | 41.5 | 17.0 | 72.6 |
| 0 1 −1 | 7.6780 | 11.52 | 2 | 45.7 | 27.6 | 13.9 | 32.5 |
| 0 1 1 | 7.0957 | 12.46 | 2 | 94.2 | 100.0 | 14.5 | 30.2 |
| 0 1 −2 | 5.2227 | 16.96 | 2 | 88.3 | 46.9 | 23.3 | 42.7 |
| 1 0 0 | 4.9049 | 18.07 | 2 | 93.5 | 46.1 | 3.7 | 0.9 |
| 0 1 2 | 4.8531 | 18.27 | 2 | 28.9 | 4.3 | 15.6 | 16.6 |
| 1 0 −1 | 4.7473 | 18.68 | 2 | 36.4 | 6.5 | 27.7 | 49.8 |
| 0 2 0 | 4.6905 | 18.90 | 2 | 87.7 | 37.0 | 19.9 | 25.1 |
| 0 2 −1 | 4.4900 | 19.76 | 2 | 64.9 | 18.5 | 21.8 | 27.8 |
| 1 −1 0 | 4.4279 | 20.04 | 2 | 64.9 | 18.0 | 13.9 | 11.0 |
| 1 0 1 | 4.3495 | 20.40 | 2 | 21.9 | 2.0 | 17.9 | 17.6 |
| −1 1 1 | 4.2540 | 20.86 | 2 | 81.7 | 26.2 | 12.5 | 8.2 |
| 0 2 1 | 4.2486 | 20.89 | 2 | 45.2 | 8.0 | 20.0 | 21.0 |
| 1 1 −1 | 4.2179 | 21.05 | 2 | 40.8 | 6.4 | 17.8 | 16.3 |
| 1 −1 1 | 4.0540 | 21.91 | 2 | 109.0 | 42.2 | 32.6 | 50.5 |
| 0 0 3 | 3.9702 | 22.38 | 2 | 51.5 | 9.0 | 21.0 | 20.1 |
| 1 1 1 | 3.8463 | 23.11 | 2 | 61.0 | 11.8 | 25.9 | 28.9 |
| 0 2 −2 | 3.8390 | 23.15 | 2 | 41.2 | 5.4 | 19.7 | 16.6 |
| 0 1 −3 | 3.7674 | 23.60 | 2 | 79.5 | 19.2 | 11.8 | 5.7 |
| 1 1 −2 | 3.7355 | 23.80 | 2 | 163.9 | 80.2 | 40.8 | 67.6 |
| −1 1 2 | 3.6858 | 24.13 | 2 | 49.7 | 7.2 | 30.1 | 35.8 |
| 1 0 2 | 3.5748 | 24.89 | 2 | 73.0 | 14.5 | 45.5 | 77.3 |
| 0 1 3 | 3.5544 | 25.03 | 2 | 107.2 | 30.8 | 7.9 | 2.3 |
| 0 2 2 | 3.5478 | 25.08 | 2 | 182.3 | 88.9 | 52.2 | 100.0 |
| 1 −2 0 | 3.4676 | 25.67 | 2 | 69.2 | 12.2 | 26.8 | 25.3 |
| 1 −1 2 | 3.4342 | 25.92 | 2 | 159.4 | 63.3 | 33.6 | 38.9 |
| 1 2 −1 | 3.3191 | 26.84 | 2 | 113.1 | 29.6 | 32.7 | 34.4 |
| 1 2 0 | 3.3174 | 26.85 | 2 | 104.5 | 25.3 | 23.3 | 17.5 |
| 1 −2 1 | 3.3048 | 26.96 | 2 | 175.2 | 70.5 | 27.5 | 24.2 |
| 1 0 −3 | 3.2920 | 27.06 | 2 | 104.2 | 24.7 | 28.0 | 24.8 |
| 1 1 2 | 3.2541 | 27.39 | 2 | 75.5 | 12.7 | 14.9 | 6.9 |
| 0 2 −3 | 3.1591 | 28.23 | 2 | 78.0 | 12.7 | 30.2 | 26.7 |
| 1 1 −3 | 3.1432 | 28.37 | 2 | 180.3 | 66.9 | 45.0 | 58.7 |
| 0 3 −1 | 3.0865 | 28.90 | 2 | 58.9 | 6.9 | 23.0 | 14.9 |
| 1 2 1 | 3.0852 | 28.92 | 2 | 79.1 | 12.4 | 10.1 | 2.9 |
| −1 1 3 | 3.0706 | 29.06 | 2 | 81.6 | 13.0 | 19.8 | 10.9 |
| 0 3 1 | 2.9661 | 30.10 | 2 | 122.8 | 27.3 | 43.6 | 49.3 |
| 0 2 3 | 2.9162 | 30.63 | 2 | 81.0 | 11.5 | 18.0 | 8.1 |
| 1 0 3 | 2.9143 | 30.65 | 2 | 141.2 | 34.8 | 30.7 | 23.6 |
| 0 1 4 | 2.7741 | 32.24 | 2 | 122.9 | 23.6 | 8.2 | 1.5 |
| 1 2 −3 | 2.7433 | 32.62 | 2 | 90.0 | 12.4 | 10.8 | 2.6 |
| 1 2 2 | 2.7384 | 32.67 | 2 | 102.6 | 16.0 | 19.8 | 8.7 |
| 1 0 −4 | 2.6980 | 33.18 | 2 | 32.6 | 1.6 | 36.6 | 29.0 |
| −1 2 3 | 2.6484 | 33.82 | 2 | 84.6 | 10.1 | 42.8 | 38.2 |
| 1 −3 1 | 2.6261 | 34.11 | 2 | 29.3 | 1.2 | 23.8 | 11.7 |
| 0 2 −4 | 2.6114 | 34.31 | 2 | 142.9 | 27.9 | 45.0 | 41.1 |
| 1 3 −1 | 2.5988 | 34.48 | 2 | 47.1 | 3.0 | 40.8 | 33.5 |
| 1 3 0 | 2.5854 | 34.67 | 2 | 131.6 | 23.1 | 19.5 | 7.6 |
| 1 −2 3 | 2.5764 | 34.79 | 2 | 76.4 | 7.8 | 42.3 | 35.5 |
| 2 0 −1 | 2.4631 | 36.45 | 2 | 103.0 | 12.7 | 19.0 | 6.5 |
| 1 3 1 | 2.4600 | 36.50 | 2 | 87.7 | 9.2 | 34.5 | 21.6 |
| 2 0 0 | 2.4525 | 36.61 | 2 | 82.7 | 8.1 | 37.1 | 24.8 |
| −1 3 2 | 2.4510 | 36.63 | 2 | 92.5 | 10.1 | 60.4 | 65.7 |
| 0 2 4 | 2.4265 | 37.02 | 2 | 62.6 | 4.5 | 53.8 | 51.2 |
| 2 −1 0 | 2.3989 | 37.46 | 2 | 78.3 | 6.9 | 35.7 | 22.1 |
| −2 1 1 | 2.3988 | 37.46 | 2 | 62.6 | 4.4 | 28.3 | 13.9 |
| 1 −1 4 | 2.3907 | 37.59 | 2 | 51.1 | 2.9 | 43.8 | 33.0 |
| 1 2 −4 | 2.3899 | 37.61 | 2 | 75.7 | 6.4 | 68.2 | 79.9 |
| 0 0 5 | 2.3821 | 37.73 | 2 | 56.9 | 3.6 | 31.3 | 16.7 |
| 2 0 −2 | 2.3737 | 37.87 | 2 | 123.6 | 16.8 | 14.2 | 3.4 |
| 0 1 −5 | 2.3548 | 38.19 | 2 | 64.1 | 4.4 | 49.6 | 41.1 |
| 2 1 0 | 2.3474 | 38.31 | 2 | 54.8 | 3.2 | 36.9 | 22.6 |
| 2 0 1 | 2.3453 | 38.35 | 2 | 26.4 | 0.7 | 66.0 | 72.2 |
| 0 4 0 | 2.3453 | 38.35 | 2 | 52.4 | 2.9 | 31.2 | 16.2 |
| 0 4 −1 | 2.3372 | 38.49 | 2 | 84.2 | 7.5 | 36.5 | 22.0 |
| 1 3 −3 | 2.3108 | 38.94 | 2 | 21.1 | 0.5 | 29.3 | 13.9 |
| 2 −1 1 | 2.3072 | 39.01 | 2 | 53.1 | 2.9 | 45.8 | 33.7 |
| 2 1 −2 | 2.2954 | 39.22 | 2 | 55.2 | 3.1 | 49.6 | 39.1 |
| 1 1 4 | 2.2917 | 39.28 | 2 | 82.3 | 6.9 | 30.7 | 15.0 |
| −1 2 4 | 2.2907 | 39.30 | 2 | 60.6 | 3.7 | 29.3 | 13.6 |
| 0 4 1 | 2.2666 | 39.74 | 2 | 58.1 | 3.3 | 27.9 | 12.1 |
| 0 1 5 | 2.2655 | 39.76 | 2 | 26.3 | 0.7 | 43.1 | 28.9 |
| 1 3 2 | 2.2646 | 39.77 | 2 | 52.4 | 2.7 | 28.4 | 12.5 |
| 1 0 −5 | 2.2555 | 39.94 | 2 | 91.0 | 8.1 | 28.7 | 12.7 |
| 0 3 −4 | 2.2493 | 40.05 | 2 | 81.0 | 6.4 | 43.0 | 28.3 |
| 2 1 1 | 2.2447 | 40.14 | 2 | 110.3 | 11.8 | 34.8 | 18.5 |
| 1 −3 3 | 2.2295 | 40.43 | 2 | 119.0 | 13.5 | 78.2 | 92.3 |
| 1 −2 4 | 2.2286 | 40.44 | 2 | 76.6 | 5.6 | 44.6 | 30.0 |
| −1 3 3 | 2.2260 | 40.49 | 2 | 56.4 | 3.0 | 51.7 | 40.1 |
| 2 0 −3 | 2.2127 | 40.75 | 2 | 60.5 | 3.4 | 39.4 | 23.1 |
| 0 2 −5 | 2.1969 | 41.05 | 2 | 89.4 | 7.4 | 57.9 | 49.2 |
| 2 0 2 | 2.1748 | 41.49 | 2 | 33.5 | 1.0 | 43.4 | 27.1 |
| 1 −4 0 | 2.1533 | 41.92 | 2 | 74.1 | 4.8 | 34.7 | 17.0 |
| −2 1 3 | 2.1511 | 41.97 | 2 | 70.6 | 4.4 | 50.4 | 35.9 |
| 2 −2 1 | 2.1484 | 42.02 | 2 | 90.5 | 7.2 | 34.8 | 17.1 |
| −2 2 2 | 2.1270 | 42.46 | 2 | 50.8 | 2.2 | 28.5 | 11.2 |
| 1 −4 1 | 2.1264 | 42.48 | 2 | 92.5 | 7.3 | 48.3 | 32.2 |
| 0 4 2 | 2.1243 | 42.52 | 2 | 98.5 | 8.3 | 54.4 | 40.9 |
| 0 4 −3 | 2.0949 | 43.15 | 2 | 41.3 | 1.4 | 30.5 | 12.5 |
| 1 4 −1 | 2.0939 | 43.17 | 2 | 85.0 | 5.9 | 38.4 | 19.8 |
| 2 1 2 | 2.0872 | 43.32 | 2 | 20.1 | 0.3 | 38.3 | 19.5 |
| 1 4 0 | 2.0803 | 43.47 | 2 | 79.6 | 5.1 | 73.2 | 71.1 |
| 1 2 −5 | 2.0789 | 43.50 | 2 | 80.3 | 5.2 | 32.9 | 14.4 |
| 0 3 4 | 2.0741 | 43.60 | 2 | 74.8 | 4.5 | 31.6 | 13.2 |
| 1 3 3 | 2.0462 | 44.23 | 2 | 69.1 | 3.7 | 52.2 | 35.1 |
| 1 0 5 | 2.0454 | 44.25 | 2 | 17.9 | 0.3 | 33.8 | 14.7 |
| 1 4 −2 | 2.0447 | 44.26 | 2 | 22.3 | 0.4 | 35.0 | 15.7 |
| 1 −4 2 | 2.0380 | 44.42 | 2 | 90.0 | 6.2 | 38.8 | 19.2 |
| 1 −1 5 | 2.0361 | 44.46 | 2 | 122.1 | 11.5 | 42.9 | 23.4 |
| 2 −2 2 | 2.0270 | 44.67 | 2 | 62.3 | 3.0 | 35.4 | 15.8 |
| 2 0 −4 | 2.0199 | 44.84 | 2 | 91.0 | 6.3 | 74.7 | 70.1 |
| −1 4 2 | 2.0122 | 45.02 | 2 | 42.3 | 1.3 | 32.6 | 13.3 |
| 1 4 1 | 2.0074 | 45.13 | 2 | 55.7 | 2.3 | 40.1 | 20.0 |
| −1 3 4 | 1.9950 | 45.43 | 2 | 69.3 | 3.5 | 33.9 | 14.1 |
| −1 2 5 | 1.9894 | 45.56 | 2 | 38.5 | 1.1 | 45.0 | 24.7 |
| 2 1 −4 | 1.9822 | 45.74 | 2 | 87.5 | 5.5 | 67.1 | 54.7 |
| 0 4 3 | 1.9513 | 46.50 | 2 | 48.4 | 1.6 | 44.1 | 22.9 |
| 1 −2 5 | 1.9385 | 46.83 | 2 | 65.7 | 3.0 | 38.4 | 17.2 |
| 2 −3 1 | 1.9311 | 47.02 | 2 | 76.1 | 3.9 | 44.2 | 22.6 |
| 2 2 2 | 1.9231 | 47.22 | 2 | 57.5 | 2.2 | 44.0 | 22.2 |
| 0 1 6 | 1.9110 | 47.54 | 2 | 66.0 | 2.9 | 34.5 | 13.5 |
| 2 3 0 | 1.8895 | 48.12 | 2 | 79.7 | 4.1 | 35.4 | 14.0 |
| 2 3 −2 | 1.8811 | 48.35 | 2 | 53.8 | 1.8 | 34.7 | 13.3 |
| 0 5 −1 | 1.8769 | 48.46 | 2 | 75.8 | 3.6 | 42.3 | 19.7 |
| 0 5 0 | 1.8762 | 48.48 | 2 | 70.8 | 3.2 | 34.6 | 13.2 |
| 2 −3 2 | 1.8460 | 49.33 | 2 | 77.4 | 3.6 | 34.4 | 12.7 |
| 1 3 4 | 1.8357 | 49.62 | 2 | 112.4 | 7.6 | 35.2 | 13.1 |
| 1 2 −6 | 1.8203 | 50.07 | 2 | 49.2 | 1.4 | 35.3 | 13.0 |
| 1 2 5 | 1.8172 | 50.16 | 2 | 96.5 | 5.5 | 39.6 | 16.2 |
| 2 3 −3 | 1.8107 | 50.35 | 2 | 60.3 | 2.1 | 33.7 | 11.7 |
| 1 −3 5 | 1.7852 | 51.12 | 2 | 71.6 | 2.9 | 56.8 | 32.4 |
| −1 3 5 | 1.7823 | 51.21 | 2 | 78.2 | 3.4 | 41.9 | 17.6 |
| 0 4 4 | 1.7739 | 51.47 | 2 | 51.3 | 1.5 | 35.0 | 12.2 |
| 2 1 4 | 1.7303 | 52.87 | 2 | 75.7 | 3.0 | 42.1 | 16.9 |
| 1 5 −2 | 1.7138 | 53.42 | 2 | 112.4 | 6.4 | 38.5 | 13.9 |
| 1 4 −5 | 1.6734 | 54.81 | 2 | 80.6 | 3.1 | 42.5 | 16.2 |
| 1 1 −7 | 1.6657 | 55.09 | 2 | 120.9 | 6.9 | 37.3 | 12.4 |
| 2 4 0 | 1.6587 | 55.34 | 2 | 79.8 | 3.0 | 36.3 | 11.7 |
| −1 1 7 | 1.6290 | 56.44 | 2 | 55.8 | 1.4 | 43.5 | 16.2 |
| −3 1 2 | 1.6110 | 57.13 | 2 | 16.5 | 0.1 | 44.7 | 16.8 |
| 3 1 −2 | 1.5991 | 57.59 | 2 | 41.6 | 0.7 | 41.7 | 14.5 |
| 2 −2 5 | 1.5652 | 58.96 | 2 | 78.4 | 2.5 | 44.1 | 15.6 |
| −3 1 3 | 1.5631 | 59.05 | 2 | 114.8 | 5.3 | 51.5 | 21.2 |
| −2 3 5 | 1.5570 | 59.31 | 2 | 93.6 | 3.5 | 44.1 | 15.4 |
| −1 2 7 | 1.5446 | 59.83 | 2 | 101.3 | 4.0 | 40.9 | 13.1 |
| 0 6 −2 | 1.5433 | 59.89 | 2 | 122.6 | 5.9 | 44.9 | 15.8 |
| 0 5 −5 | 1.5356 | 60.22 | 2 | 103.5 | 4.1 | 38.0 | 11.2 |
| 1 3 −7 | 1.5164 | 61.06 | 2 | 135.5 | 6.9 | 79.4 | 47.9 |
| 1 1 7 | 1.5074 | 61.46 | 2 | 67.5 | 1.7 | 46.9 | 16.6 |
| 0 1 −8 | 1.4892 | 62.30 | 2 | 65.2 | 1.5 | 44.8 | 14.8 |
| −2 5 2 | 1.4796 | 62.75 | 2 | 69.7 | 1.7 | 45.4 | 15.1 |
| −3 3 1 | 1.4781 | 62.82 | 2 | 63.2 | 1.4 | 54.6 | 21.7 |
| 1 −6 2 | 1.4770 | 62.87 | 2 | 101.1 | 3.6 | 45.2 | 14.9 |
| 2 5 0 | 1.4593 | 63.72 | 2 | 123.1 | 5.2 | 50.9 | 18.5 |
| −3 3 2 | 1.4579 | 63.79 | 2 | 64.6 | 1.4 | 40.0 | 11.4 |
| 3 −3 1 | 1.4518 | 64.09 | 2 | 95.7 | 3.1 | 50.1 | 17.8 |
| 1 6 −3 | 1.4332 | 65.02 | 2 | 31.2 | 0.3 | 46.3 | 14.9 |
| 3 2 3 | 1.3590 | 69.05 | 2 | 94.2 | 2.6 | 44.7 | 12.7 |
| 2 −5 4 | 1.3498 | 69.59 | 2 | 42.3 | 0.5 | 42.1 | 11.2 |

### Limits

As a test, six supercells were drawn from the harmonic phonons' own distribution of displacements, with zero-point motion. This is the rms force that the harmonic constants miss in them, as a share of the whole, at the first of 100, 300 and 600 K where it passes 40%. The test's supercell is smaller than the phonons', and has harmonic constants of its own. A large share need not shift an element's mean frequency much.

| T (K) | All atoms of F2 | O | S | Ti | Sn |
| --- | --- | --- | --- | --- | --- |
| 600 | 53% | 57% | 49% | 31% | 36% |

Texture, absorption, anomalous scattering and diffuse scattering are left out. Each ordering is periodic, so lines that come only from its order would be weaker, broader or absent in a disordered sample. With the force constants interpolated between the supercell's own wave vectors, F2 has imaginary modes down to 0.48i THz, which are left out of any sum that meets them. At q = (−1/29, 2/29, 7/29) in the conventional cell's reciprocal axes, interpolation gives 0.48i THz, and a supercell that holds that wave vector gives 0.41 THz. So that mode is an artefact of the interpolation. False softness tends to overstate the atoms' thermal motion, and makes other values that hang on the lowest modes less sure. In F2 53% of the rms force at 600 K isn't harmonic, so its values at that temperature and above are rough. No separate long-range electric term is added to the phonons, so the splitting of longitudinal from transverse optical modes is missing at Γ and rough near it.

## Optical properties of Ti2Sn3S7O28 in polymorph F2

Values are for ordering F2-1 (P1) alone. It stands for 100% of this polymorph's weight at 300 K, which includes any orderings that have no DFT of their own.

#### Set-up

The cell has 40 atoms, and these vectors in Å, which fix the axes x, y and z and all fractional coordinates: a₁ = (4.9146, -0.0066, -0.0049); a₂ = (-0.3740, 9.3553, 0.0069); a₃ = (-1.4465, -0.8722, 11.8692). The ground state is that of r²SCAN+rVV10 in VASP, at 600 eV on a 4×2×2 mesh, with 276 valence electrons.

(This output is printed above, under “Charges and bonding of Ti2Sn3S7O28 in polymorph F2”.)

Its density was then held while many empty bands were found on other meshes. ε₂ is the sum of the squared dipoles of all the vertical transitions at each energy, integrated by tetrahedra, and ε₁ follows from it by the Kramers–Kronig relation. This treats electrons and holes as independent, so it has no excitons, no local fields and no transitions that need a phonon. These are the optical run's main settings.

```
ENCUT = 600
NBANDS = 300
ISMEAR = -5
SIGMA = 0.03
METAGGA = R2SCAN
LUSE_VDW = True
BPARAM = 11.95
CPARAM = 0.0093
ICHARG = 11
LOPTICS = True
OMEGAMAX = 120
NEDOS = 12001
CSHIFT = 1e-06
```

#### Convergence

On the 4×2×1 mesh VASP's real part begins with the static tensor:

```
  frequency dependent      REAL DIELECTRIC FUNCTION (independent particle, no local field effects) density-density
     E(ev)        X           Y           Z          XY          YZ          ZX
    0.000000    3.238785    3.374784    3.427826   -0.026936    0.107032   -0.014967
```

On the 6×3×2 mesh VASP's real part begins with the static tensor:

```
  frequency dependent      REAL DIELECTRIC FUNCTION (independent particle, no local field effects) density-density
     E(ev)        X           Y           Z          XY          YZ          ZX
    0.000000    3.234159    3.375908    3.429667   -0.030811    0.108841   -0.015051
```

| Mesh | Distinct points | Bands | Complete to (eV) | Least direct gap (eV) | ε₁(0) along x | Along y | Along z | Mean |
| --- | --- | --- | --- | --- | --- | --- | --- | --- |
| 4×2×1 | 6 | 304 | 25.74 | 2.674 | 3.239 | 3.375 | 3.428 | 3.347 |
| 6×3×2 | 20 | 304 | 25.47 | 2.667 | 3.234 | 3.376 | 3.430 | 3.347 |

A run is complete up to its top band's lowest level, measured from the valence top. VASP rounds the number of bands up to suit its processors, so two meshes can have unlike numbers. The finer mesh is the one used from here on. As a check, the static limit was also summed directly from the dipoles at the mesh's points, as ε = 1 + (8π e²/V) Σ w r²/ΔE, where r² is the squared dipole as a mean over x, y and z, with e² = 14.400 eV Å, V = 545.65 Å³ and w each point's weight with its spins. That gives 3.341, against 3.347 from VASP. Up to 23 eV, where both runs are complete, this sum is 3.231 on the coarser mesh and 3.232 on the finer. The table shows how this sum and the oscillator strengths build up with the transitions' energy.

| Up to (eV) | ε₁(0) so far | Electrons' worth of strength |
| --- | --- | --- |
| 3 | 1.001 | 0.00 |
| 4 | 1.087 | 0.47 |
| 5 | 1.332 | 2.41 |
| 6 | 1.621 | 5.88 |
| 7 | 1.872 | 10.06 |
| 8 | 2.012 | 13.17 |
| 9 | 2.142 | 16.90 |
| 10 | 2.266 | 21.35 |
| 12 | 2.551 | 34.92 |
| 14 | 2.763 | 48.95 |
| 16 | 2.889 | 60.14 |
| 18 | 3.035 | 76.95 |
| 20 | 3.146 | 92.65 |
| 22 | 3.210 | 103.66 |
| 24 | 3.252 | 112.45 |
| 26 | 3.284 | 120.31 |
| 28 | 3.302 | 125.66 |
| 30 | 3.311 | 128.56 |
| all | 3.341 | 145.62 |

A complete set of bands would give about the cell's 276 electrons, so 130 are missing, all in transitions above 25.47 eV. One electron's strength at the energy ΔE adds (4π e² ħ²/mV)/ΔE² = 2.53 eV²/ΔE² to the static permittivity. So the permittivity here is too low, by at most 130 × 2.53/25.47² = 0.51, and by less as far as those transitions lie higher.

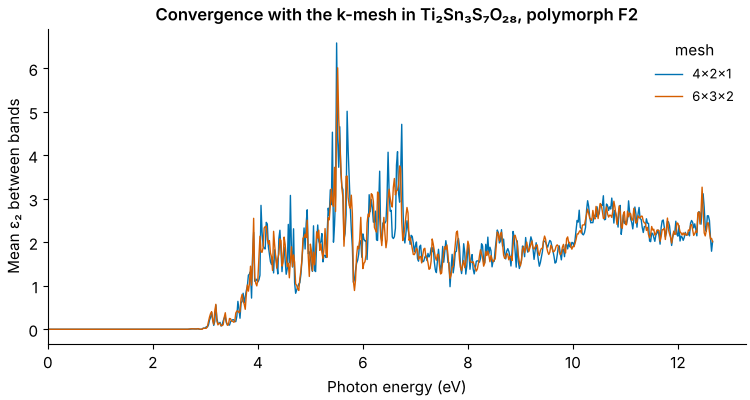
The mean ε₂ of transitions between bands on each k-mesh, as calculated, with no shift and no further smoothing.

#### The gap

The band edges were sought on the finer mesh and in a further run at the held density, at Γ and at the band edges' own points. These are VASP's levels in eV round the gap, where the edges and the least direct gap lie.

```
 k-point     1 :       0.0000    0.3333    0.5000
  band No.  band energies     occupation
    137       1.5205      2.00000
    138       1.8067      2.00000
    139       4.4742      0.00000
    140       4.8853      0.00000
 k-point     2 :       0.0000    0.0000    0.0000
  band No.  band energies     occupation
    137       1.5316      2.00000
    138       1.7236      2.00000
    139       4.4726      0.00000
    140       4.8964      0.00000
```

So r²SCAN+rVV10 has the valence top at (0, 0.333, 0.5) and the conduction bottom at Γ, and its gap is 4.4726 − 1.8067 = 2.666 eV. The least direct gap is 2.667 eV, at (0, 0.333, 0.5).

A semilocal functional tends to make gaps too narrow, so the levels were calculated again in the hybrid HSE06. A gap needs fewer k-points than a spectrum does. It was run at 500 eV on a 4×2×2 mesh, with the band edges' own points added at no weight where the mesh lacks them. r²SCAN was run first with the same settings and no rVV10, to give the starting orbitals and a gap to compare with.

```
 k-point    10 :       0.0000    0.5000    0.5000
  band No.  band energies     occupation
    137       1.5386      2.00000
    138       1.8302      2.00000
    139       4.4827      0.00000
    140       4.8996      0.00000
 k-point     1 :       0.0000    0.0000    0.0000
  band No.  band energies     occupation
    137       1.5442      2.00000
    138       1.7362      2.00000
    139       4.4806      0.00000
    140       4.9101      0.00000
```

Its gap is 4.4806 − 1.8302 = 2.650 eV, and its least direct gap among these few points 2.652 eV. The hybrid then took these settings and cycles.

```
ENCUT = 500
NBANDS = 152
GGA = PE
LHFCALC = True
HFSCREEN = 0.20787
PRECFOCK = Fast
```

```
       N       E                     dE             d eps       ncg     rms          rms(c)
DAV:   1    -0.335773799814E+03   -0.33577E+03   -0.51464E+00  7392   0.249E+01    0.185E+00
DAV:   2    -0.335789693532E+03   -0.15894E-01   -0.64589E-01  7888   0.723E+00    0.143E+00
DAV:   3    -0.335786632042E+03    0.30615E-02   -0.12682E-01  7904   0.377E+00    0.115E+00
DAV:   4    -0.335791483133E+03   -0.48511E-02   -0.26453E-02  6752   0.195E+00    0.892E-01
DAV:   5    -0.335791370611E+03    0.11252E-03   -0.98753E-03  6064   0.113E+00    0.646E-01
DAV:   6    -0.335791848363E+03   -0.47775E-03   -0.29540E-03  3544   0.725E-01    0.480E-01
DAV:   7    -0.335792084386E+03   -0.23602E-03   -0.12020E-03  2920   0.545E-01
   1 F= -.33579208E+03 E0= -.33579208E+03  d E =-.270413E-15
```

These are its levels at every point that was run.

```
 k-point     1 :       0.0000    0.0000    0.0000
  band No.  band energies     occupation
    137       0.8638      2.00000
    138       1.2700      2.00000
    139       5.0381      0.00000
    140       5.4719      0.00000
 k-point     2 :       0.2500    0.0000    0.0000
  band No.  band energies     occupation
    137       0.9662      2.00000
    138       1.2441      2.00000
    139       5.1503      0.00000
    140       5.3738      0.00000
 k-point     3 :       0.5000    0.0000    0.0000
  band No.  band energies     occupation
    137       0.9907      2.00000
    138       1.2435      2.00000
    139       5.1901      0.00000
    140       5.2833      0.00000
 k-point     4 :       0.0000    0.5000    0.0000
  band No.  band energies     occupation
    137       0.8979      2.00000
    138       1.3385      2.00000
    139       5.0395      0.00000
    140       5.4573      0.00000
 k-point     5 :       0.2500    0.5000    0.0000
  band No.  band energies     occupation
    137       0.9720      2.00000
    138       1.2541      2.00000
    139       5.1417      0.00000
    140       5.3610      0.00000
 k-point     6 :       0.5000    0.5000    0.0000
  band No.  band energies     occupation
    137       0.9721      2.00000
    138       1.1894      2.00000
    139       5.1697      0.00000
    140       5.2796      0.00000
 k-point     7 :       0.0000    0.0000    0.5000
  band No.  band energies     occupation
    137       0.8308      2.00000
    138       1.2997      2.00000
    139       5.0386      0.00000
    140       5.4473      0.00000
 k-point     8 :       0.2500    0.0000    0.5000
  band No.  band energies     occupation
    137       0.9319      2.00000
    138       1.2517      2.00000
    139       5.1507      0.00000
    140       5.3668      0.00000
 k-point     9 :       0.5000    0.0000    0.5000
  band No.  band energies     occupation
    137       0.9734      2.00000
    138       1.2414      2.00000
    139       5.1887      0.00000
    140       5.2691      0.00000
 k-point    10 :       0.0000    0.5000    0.5000
  band No.  band energies     occupation
    137       0.8904      2.00000
    138       1.3474      2.00000
    139       5.0401      0.00000
    140       5.4430      0.00000
 k-point    11 :       0.2500    0.5000    0.5000
  band No.  band energies     occupation
    137       0.9573      2.00000
    138       1.2524      2.00000
    139       5.1419      0.00000
    140       5.3622      0.00000
 k-point    12 :       0.5000    0.5000    0.5000
  band No.  band energies     occupation
    137       0.9380      2.00000
    138       1.1911      2.00000
    139       5.1695      0.00000
    140       5.2836      0.00000
 k-point    13 :       0.0000    0.3333    0.5000
  band No.  band energies     occupation
    137       0.8765      2.00000
    138       1.3339      2.00000
    139       5.0397      0.00000
    140       5.4437      0.00000
```

The valence top lies at (0, 0.5, 0.5) and the conduction bottom at Γ, so the gap is 5.0381 − 1.3474 = 3.691 eV. Among these points the least direct gap is 3.693 eV, at (0, 0.5, 0.5). At the same settings the hybrid thus changes the gap by +1.040 eV. Those settings, with no rVV10, a lower cutoff and fewer points, take the gap from r²SCAN+rVV10's 2.666 to 2.650 eV, which no error bar here covers. Against the gap of the spectrum's own bands, HSE06's lies 3.6907 − 2.6659 = 1.0248 eV higher. Moving all their empty levels up by that puts their least direct gap at 2.667 + 1.025 = 3.69 eV.

For an error bar both were run again on a 3×2×1 mesh. First r²SCAN, then HSE06:

```
 k-point     5 :       0.0000    0.3333    0.5000
  band No.  band energies     occupation
    137       1.5334      2.00000
    138       1.8174      2.00000
    139       4.4819      0.00000
    140       4.8984      0.00000
 k-point     1 :       0.0000    0.0000    0.0000
  band No.  band energies     occupation
    137       1.5443      2.00000
    138       1.7358      2.00000
    139       4.4803      0.00000
    140       4.9099      0.00000
```

```
 k-point     3 :       0.0000    0.5000    0.0000
  band No.  band energies     occupation
    137       0.8972      2.00000
    138       1.3369      2.00000
    139       5.0426      0.00000
    140       5.4595      0.00000
 k-point     1 :       0.0000    0.0000    0.0000
  band No.  band energies     occupation
    137       0.8633      2.00000
    138       1.2683      2.00000
    139       5.0412      0.00000
    140       5.4741      0.00000
```

Here the gaps are 4.4803 − 1.8174 = 2.663 eV and 5.0412 − 1.3369 = 3.704 eV, so the hybrid's change is +1.041 eV. HSE06's gaps on the two meshes differ by |3.6907 − 3.7043| = 0.0136 eV.

Heavy atoms' orbitals make up part of the band edges, so r²SCAN was also run with spinors and spin–orbit coupling, self-consistently on a 3×2×1 mesh with the band edges' own points added. Without the coupling it gave edges that are already printed above. These are the edges with it, where each level holds one electron.

```
 k-point     7 :       0.0000    0.3333    0.5000
  band No.  band energies     occupation
    273       1.5315      1.00000
    274       1.5327      1.00000
    275       1.8161      1.00000
    276       1.8168      1.00000
    277       4.4807      0.00000
    278       4.4809      0.00000
    279       4.8941      0.00000
    280       4.8949      0.00000
 k-point     1 :       0.0000    0.0000    0.0000
  band No.  band energies     occupation
    273       1.5432      1.00000
    274       1.5432      1.00000
    275       1.7347      1.00000
    276       1.7347      1.00000
    277       4.4791      0.00000
    278       4.4791      0.00000
    279       4.9056      0.00000
    280       4.9056      0.00000
```

The gap goes from 4.4803 − 1.8174 = 2.663 eV to 4.4791 − 1.8168 = 2.662 eV, a change of -0.001 eV. Added to HSE06's gap, that gives 3.69 eV. The spectrum below leaves the coupling out.

#### Which transitions are allowed

A transition's oscillator strength along an axis is f = ΔE |r|² / (ħ²/2m), with r the dipole between its two states, read from VASP's file WAVEDER. It is added up over degenerate levels, for one spin. ħ²/2m is 3.810 eV Å². Here and below, physical constants are CODATA's. V1 is the highest filled band and C1 the lowest empty one. Here a transition counts as allowed if f reaches 0.05 along some axis, as forbidden if it stays under 0.001, and as weak in between. These are the lowest at the points of the further run, among those from at most the 11 highest filled bands to at most the 7 lowest empty ones, with r²SCAN+rVV10's own energies.

At (0, 0.333, 0.5):

| ΔE (eV) | From | To | r² along x, y, z (Å²) | f along x | f along y | f along z | Kind |
| --- | --- | --- | --- | --- | --- | --- | --- |
| 2.667 | V1 (O p 65% and Sn s 22%) | C1 (Ti d 90%) | 0.0023, 0.0035, 0.0005 | 0.0016 | 0.0024 | 0.0003 | weak |
| 2.954 | V2 (O p 87%) | C1 (Ti d 90%) | 0.0025, 0.0006, 0.0008 | 0.0020 | 0.0005 | 0.0006 | weak |
| 3.079 | V1 (O p 65% and Sn s 22%) | C2 (Ti d 87%) | 0.0065, 0.0089, 0.0131 | 0.0052 | 0.0072 | 0.0106 | weak |
| 3.160 | V3 (O p 79% and Sn s 11%) | C1 (Ti d 90%) | 0.0129, 0.0013, 0.0010 | 0.0107 | 0.0010 | 0.0008 | weak |
| 3.192 | V1 (O p 65% and Sn s 22%) | C3 (Ti d 77% and O p 15%) | 0.0026, 0.0122, 0.0160 | 0.0022 | 0.0103 | 0.0134 | weak |
| 3.249 | V4 (O p 82%) | C1 (Ti d 90%) | 0.0055, 0.0062, 0.0002 | 0.0047 | 0.0053 | 0.0002 | weak |
| 3.280 | V5 (O p 95%) | C1 (Ti d 90%) | 0.0022, 0.0027, 0.0004 | 0.0019 | 0.0023 | 0.0004 | weak |
| 3.331 | V1 (O p 65% and Sn s 22%) | C4 (Ti d 82% and O p 14%) | 0.0006, 0.0060, 0.0024 | 0.0005 | 0.0052 | 0.0021 | weak |
| 3.365 | V2 (O p 87%) | C2 (Ti d 87%) | 0.0040, 0.0028, 0.0167 | 0.0035 | 0.0024 | 0.0148 | weak |
| 3.444 | V6 (O p 98%) | C1 (Ti d 90%) | 0.0030, 0.0008, 0.0001 | 0.0027 | 0.0007 | 0.0001 | weak |
| 3.479 | V2 (O p 87%) | C3 (Ti d 77% and O p 15%) | 0.0003, 0.0014, 0.0058 | 0.0003 | 0.0013 | 0.0053 | weak |
| 3.511 | V7 (O p 98%) | C1 (Ti d 90%) | 0.0233, 0.0015, 0.0000 | 0.0214 | 0.0014 | 0.0000 | weak |

At Γ:

| ΔE (eV) | From | To | r² along x, y, z (Å²) | f along x | f along y | f along z | Kind |
| --- | --- | --- | --- | --- | --- | --- | --- |
| 2.749 | V1 (O p 62% and Sn s 24%) | C1 (Ti d 91%) | 0.0005, 0.0001, 0.0031 | 0.0004 | 0.0001 | 0.0023 | weak |
| 2.941 | V2 (O p 87%) | C1 (Ti d 91%) | 0.0043, 0.0015, 0.0011 | 0.0033 | 0.0011 | 0.0009 | weak |
| 3.081 | V3 (O p 85%) | C1 (Ti d 91%) | 0.0045, 0.0001, 0.0016 | 0.0036 | 0.0001 | 0.0013 | weak |
| 3.173 | V1 (O p 62% and Sn s 24%) | C2 (Ti d 89%) | 0.0018, 0.0167, 0.0005 | 0.0015 | 0.0139 | 0.0004 | weak |
| 3.269 | V1 (O p 62% and Sn s 24%) | C3 (Ti d 76% and O p 15%) | 0.0082, 0.0000, 0.0015 | 0.0070 | 0.0000 | 0.0013 | weak |
| 3.320 | V4 (O p 95%) | C1 (Ti d 91%) | 0.0000, 0.0000, 0.0000 | 0.0000 | 0.0000 | 0.0000 | forbidden |
| 3.365 | V2 (O p 87%) | C2 (Ti d 89%) | 0.0049, 0.0044, 0.0160 | 0.0043 | 0.0039 | 0.0141 | weak |
| 3.366 | V5 (O p 81%) | C1 (Ti d 91%) | 0.0034, 0.0022, 0.0006 | 0.0031 | 0.0019 | 0.0005 | weak |
| 3.409 | V1 (O p 62% and Sn s 24%) | C4 (Ti d 81% and O p 14%) | 0.0035, 0.0000, 0.0010 | 0.0031 | 0.0000 | 0.0009 | weak |
| 3.435 | V6 (O p 97%) | C1 (Ti d 91%) | 0.0149, 0.0015, 0.0004 | 0.0135 | 0.0014 | 0.0004 | weak |
| 3.461 | V2 (O p 87%) | C3 (Ti d 76% and O p 15%) | 0.0020, 0.0001, 0.0003 | 0.0018 | 0.0001 | 0.0002 | weak |
| 3.497 | V7 (O p 97%) | C1 (Ti d 91%) | 0.0012, 0.0001, 0.0005 | 0.0011 | 0.0001 | 0.0005 | weak |

The lowest transition, at (0, 0.333, 0.5), goes from O p 65% and Sn s 22% to Ti d 90%. It is weak, with f = 0.002 along y. The lowest allowed one at the points listed lies 0.891 eV higher, at (0, 0.333, 0.5).

#### The spectrum

These are rows of VASP's imaginary part, every 0.1 eV and then every 0.5, on the 6×3×2 mesh, from just under the gap, before any shift.

```
  frequency dependent IMAGINARY DIELECTRIC FUNCTION (independent particle, no local field effects) density-density
     E(ev)      X         Y         Z        XY        YZ        ZX
    2.400000    0.000000    0.000000    0.000000    0.000000    0.000000    0.000000
    2.500000    0.000000    0.000000    0.000000    0.000000    0.000000    0.000000
    2.600000    0.000000    0.000000    0.000000    0.000000    0.000000    0.000000
    2.700000    0.010063    0.011151    0.005102    0.006568   -0.004404    0.000973
    2.800000    0.003670    0.009326    0.006146    0.001986   -0.003371    0.000567
    2.900000    0.000000    0.000000    0.000000    0.000000    0.000000    0.000000
    3.000000    0.028862    0.018344    0.018377   -0.011212   -0.012071    0.019479
    3.100000    0.137187    0.564929    0.415339    0.113593    0.326550    0.149062
    3.200000    0.391312    0.899079    0.388759    0.233083    0.063578   -0.058619
    3.300000    0.049377    0.106048    0.088308    0.031071    0.009849    0.006164
    3.400000    0.108088    0.201263    0.203603    0.040752   -0.022123    0.025183
    3.500000    0.131152    0.242100    0.182069    0.065762   -0.018761   -0.036686
    3.600000    0.267554    0.235833    0.716423   -0.030536   -0.077633    0.111400
    3.700000    0.614144    0.467075    1.448168    0.132172   -0.564902   -0.342634
    3.800000    1.290051    0.749157    0.900810   -0.078748   -0.516056   -0.109248
    3.900000    0.969597    1.329208    1.953807   -0.020982   -1.194024   -0.280373
    4.000000    1.353894    0.699928    1.148021   -0.368185   -0.002981    0.236876
    4.100000    1.112484    1.388948    2.298023   -0.627092   -0.407332   -0.110220
    4.200000    1.368301    2.042539    2.482269   -0.980852   -0.220269   -0.482754
    4.300000    1.192118    2.153837    4.220087   -0.302750    0.184904   -0.937207
    4.400000    1.407972    1.768201    1.835757    0.155340    0.583512    0.273216
    4.500000    1.659910    2.428492    2.624932   -0.085066    0.713521   -0.282119
    4.600000    0.863980    1.607797    1.136246   -0.066430    0.254910    0.104806
    4.700000    0.993347    1.433484    2.255598    0.439588    0.144368   -0.345690
    4.800000    1.248138    1.013358    1.338515    0.016642   -0.032726    0.199158
    4.900000    2.474758    1.986930    2.215271    0.791933    0.171039   -0.169717
    5.000000    1.577759    2.236145    2.394455    0.193972    0.374378   -0.287193
    5.100000    1.238507    1.980013    1.863199   -0.006659    0.328182   -0.271239
    5.200000    1.916955    1.777168    2.472721   -0.465750    0.800515   -0.338442
    5.300000    1.004083    2.029812    2.316190    0.028880    0.649104   -0.245750
    5.400000    3.310831    3.283815    2.760920   -0.357231    0.929518   -0.736889
    5.500000    3.675411    4.973413    4.672030   -1.689624    2.270498   -1.270234
    5.600000    1.801042    4.092049    3.408724   -0.567873    1.590107   -0.358440
    5.700000    3.185310    2.902101    4.705517   -1.128299    1.166170    1.124679
    5.800000    1.732329    2.169981    5.618380    0.104700    1.202741    1.036616
    5.900000    2.214607    2.125300    1.465482    0.125898    0.317164    0.231093
    6.000000    1.238341    1.443750    1.254622    0.121417    0.183549    0.164886
    6.100000    2.907754    3.126300    1.867519    1.019863   -0.069739   -0.142499
    6.200000    3.379645    3.854572    1.976993    1.660566    0.436073    0.794548
    6.300000    3.433536    3.045558    2.537729    1.034439    0.353161    0.784027
    6.400000    2.909311    2.181113    2.713460    0.289528   -0.060044    0.469537
    6.500000    3.768503    1.850329    3.844800   -0.074473   -0.017409    1.460348
    6.600000    4.097742    2.564504    3.810028   -0.070720   -0.387836    1.261505
    6.700000    3.065446    3.138575    5.235444   -0.208695   -0.704761    0.561119
    6.800000    1.568948    3.906981    1.514500   -0.092814   -0.195191   -0.048744
    6.900000    2.319938    1.916089    2.099859   -0.181075   -0.001349    0.340188
    7.000000    1.353495    2.207518    1.542307    0.025303    0.094394   -0.156527
    7.100000    1.637227    1.844101    1.691068    0.069035    0.123858   -0.014101
    7.200000    1.564163    1.751641    1.578301    0.064822    0.047068   -0.240618
    7.300000    1.587074    1.537874    1.427377   -0.043154    0.081671   -0.334113
    7.400000    1.303052    2.141653    1.192506    0.403675    0.273645   -0.297199
    7.500000    1.355786    1.156183    1.358741   -0.033505   -0.128103   -0.503728
    7.600000    1.966554    1.526930    2.482901    0.408180    0.209477    0.080118
    7.700000    1.561206    1.204284    1.675785    0.005558    0.194100   -0.338666
    7.800000    2.256655    2.039749    2.483657    0.640814    0.933322    0.712102
    7.900000    1.732001    1.170583    1.553387    0.111071    0.005453   -0.116676
    8.000000    2.242864    2.189523    1.635171    0.317381   -0.090810    0.083536
    8.100000    1.771599    1.791384    1.184332    0.080122   -0.029381   -0.012994
    8.200000    2.013592    1.444196    1.057675   -0.124776   -0.029393    0.210684
    8.300000    1.668763    1.409783    1.201899    0.054626    0.047738    0.036861
    8.400000    2.110526    1.493632    1.624117    0.062991    0.249020    0.294975
    8.500000    1.607479    1.503288    1.647456    0.073652    0.141848   -0.032615
    8.600000    2.137261    1.933767    1.988761   -0.070293    0.120047    0.214853
    8.700000    1.720208    1.686971    1.588179    0.022630   -0.100670    0.266278
    8.800000    1.557141    1.905170    1.597395   -0.185266   -0.071175    0.142006
    8.900000    1.753799    2.974322    1.768597   -0.549101    0.107737    0.057876
    9.000000    1.350587    1.648728    1.385878   -0.283732   -0.082211    0.192948
    9.100000    1.666029    2.019394    1.632424   -0.318113    0.097754    0.148876
    9.200000    1.614948    2.364394    1.783260   -0.248558    0.071670    0.024572
    9.300000    1.595645    2.468351    1.747258   -0.378304    0.509043   -0.100112
    9.400000    1.620807    1.961211    2.044129   -0.182474    0.395120   -0.019984
    9.500000    1.769732    1.905300    1.942829   -0.010081    0.291544    0.132531
    9.600000    1.494749    1.978052    2.182713   -0.174560   -0.144170    0.062594
    9.700000    1.572574    2.123395    2.141893   -0.191924    0.227583   -0.112742
    9.800000    1.870076    1.907666    1.947030   -0.164221   -0.049583    0.196633
    9.900000    1.736476    2.586458    2.066254   -0.071659   -0.026806    0.011456
   10.000000    1.701843    2.230643    1.842614    0.024583    0.031145    0.234933
   10.100000    1.850257    2.707038    1.968849   -0.018724    0.119076    0.203246
   10.200000    2.217958    2.702298    2.212648    0.021113   -0.039132    0.204737
   10.300000    2.589684    2.724686    2.809449   -0.026957   -0.131022    0.205685
   10.400000    2.353767    2.722356    2.669989    0.116621    0.070971    0.198243
   10.500000    2.348053    2.807288    3.117933    0.044436    0.302782    0.213474
   10.600000    2.323247    2.833864    2.682643    0.271734    0.226387   -0.010259
   10.700000    2.466444    2.506040    3.009960    0.047312    0.329150   -0.099717
   10.800000    2.482119    2.415402    3.340981    0.106287    0.123666   -0.207159
   10.900000    2.707913    2.530104    2.965332    0.231060    0.034643    0.093327
   11.000000    2.691071    2.227555    2.368988    0.140420    0.148702    0.033320
   11.100000    2.478622    2.528497    2.935276   -0.038921    0.079756    0.127738
   11.200000    2.310530    2.259748    2.732662    0.040916    0.277715   -0.041958
   11.300000    2.608665    2.663969    2.444656   -0.091582    0.136420    0.048878
   11.400000    2.147109    2.520291    1.977429    0.026028    0.003465   -0.174986
   11.500000    2.233736    2.454572    2.478380   -0.078308    0.110902   -0.268391
   11.600000    2.395782    2.185292    2.173959   -0.032914   -0.050918   -0.078869
   11.700000    2.326813    2.467483    2.158860    0.098338   -0.019356   -0.148338
   11.800000    2.888955    2.307489    2.492458    0.096311   -0.235272   -0.509648
   11.900000    2.312237    2.013713    2.128400    0.088336    0.070791   -0.099682
   12.000000    2.316305    2.623743    2.367831   -0.175038    0.027616   -0.031893
   12.100000    2.075835    2.187385    2.288450    0.010540   -0.028305    0.014147
   12.200000    2.392796    2.479242    2.071885   -0.097668    0.165441    0.103219
   12.300000    2.237776    2.201113    1.976047   -0.000718   -0.011274   -0.090729
   12.400000    2.577418    2.709132    2.895035    0.200853   -0.631571   -0.589767
   12.500000    2.077532    2.241903    2.193479   -0.003546   -0.276635   -0.285146
   12.600000    2.281075    2.324888    2.149938   -0.251587   -0.113945   -0.157410
   13.000000    2.120473    2.238319    1.978523   -0.202396   -0.028278    0.031537
   13.500000    1.935301    2.121285    2.133054    0.018393    0.094236   -0.137218
   14.000000    1.712048    1.542164    1.527120    0.052615    0.063721    0.072125
   14.500000    1.770831    1.600963    1.450437   -0.017568   -0.035767   -0.000323
   15.000000    1.444496    1.418938    1.328455   -0.073175    0.048020    0.135372
   15.500000    1.522629    1.480697    1.407930    0.041395   -0.009894    0.004172
   16.000000    1.693156    1.772381    1.592001    0.008786   -0.064604    0.024675
   16.500000    2.006635    1.898819    1.716969    0.099262    0.150070    0.036257
   17.000000    2.353860    2.145739    2.205362   -0.053146    0.075910   -0.068877
   17.500000    2.044778    2.004241    2.044597    0.039269   -0.043071    0.106782
   18.000000    1.865422    1.894234    1.956872   -0.058105   -0.032558    0.064389
   18.500000    1.658874    1.759748    1.998268   -0.103552   -0.072432   -0.128530
   19.000000    1.632811    1.587027    1.672852    0.001023   -0.010853   -0.060056
   19.500000    1.470295    1.383005    1.391240    0.036738   -0.111939   -0.034645
   20.000000    1.169339    1.286706    1.209270   -0.038550    0.015874    0.016243
   20.500000    1.156841    1.166321    1.098612    0.026681    0.001569    0.035735
   21.000000    1.083671    0.930287    1.077347    0.003304   -0.009586    0.020100
   21.500000    0.916948    0.839493    0.915662   -0.003478    0.004100   -0.011335
   22.000000    0.860046    0.810909    0.845860    0.039332    0.002612    0.024076
   22.500000    0.870925    0.765675    0.782359    0.057204   -0.010905    0.008790
   23.000000    0.805338    0.746680    0.720227   -0.028161    0.008181    0.007676
   23.500000    0.736319    0.704807    0.695984   -0.010045   -0.004861    0.012039
```

Every transition under 30 eV was moved up by the 1.025 eV that brings the gap to HSE06's, with its dipole kept, and ε₁ was found again. That takes the mean static permittivity from 3.35 to 3.09, with principal values from 2.99 to 3.23.

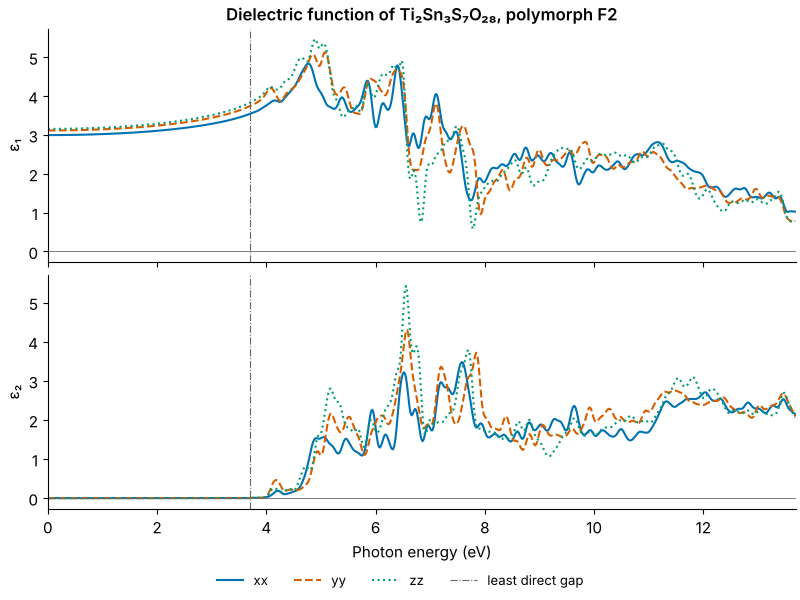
The real (top) and imaginary (bottom) diagonal parts of the dielectric tensor from independent transitions in r²SCAN+rVV10, moved up by 1.02 eV to HSE06's gap, smoothed by 0.05 eV.

The table gives the tensor that results, in the axes above, each value as a mean over 0.02 eV. The complex index is n + ik = √ε, the absorption coefficient is α = 4πk/λ, and the reflectance face on is |(√ε − 1)/(√ε + 1)|². In the table n, k and α are those of the mean of the tensor's diagonal, and R is the mean over its three principal polarisations.

| Energy (eV) | ε₁ xx | ε₁ yy | ε₁ zz | ε₁ xy | ε₁ xz | ε₁ yz | ε₂ xx | ε₂ yy | ε₂ zz | ε₂ xy | ε₂ xz | ε₂ yz | n | k | α (1/µm) | R (%) |
| --- | --- | --- | --- | --- | --- | --- | --- | --- | --- | --- | --- | --- | --- | --- | --- | --- |
| 0.0 | 3.00 | 3.12 | 3.16 | -0.03 | -0.01 | 0.09 | 0.00 | 0.00 | 0.00 | 0.00 | 0.00 | 0.00 | 1.758 | 0.000 | 0.00 | 7.5 |
| 0.5 | 3.00 | 3.12 | 3.16 | -0.03 | -0.01 | 0.09 | 0.00 | 0.00 | 0.00 | 0.00 | 0.00 | 0.00 | 1.760 | 0.000 | 0.00 | 7.6 |
| 1.0 | 3.02 | 3.14 | 3.19 | -0.03 | -0.01 | 0.09 | 0.00 | 0.00 | 0.00 | 0.00 | 0.00 | 0.00 | 1.766 | 0.000 | 0.00 | 7.7 |
| 1.5 | 3.06 | 3.18 | 3.23 | -0.03 | -0.01 | 0.10 | 0.00 | 0.00 | 0.00 | 0.00 | 0.00 | 0.00 | 1.776 | 0.000 | 0.00 | 7.8 |
| 2.0 | 3.11 | 3.24 | 3.29 | -0.03 | -0.01 | 0.10 | 0.00 | 0.00 | 0.00 | 0.00 | 0.00 | 0.00 | 1.792 | 0.000 | 0.00 | 8.0 |
| 2.5 | 3.18 | 3.32 | 3.38 | -0.03 | -0.02 | 0.11 | 0.00 | 0.00 | 0.00 | 0.00 | 0.00 | 0.00 | 1.815 | 0.000 | 0.00 | 8.4 |
| 2.7 | 3.22 | 3.36 | 3.43 | -0.03 | -0.02 | 0.11 | 0.00 | 0.00 | 0.00 | 0.00 | 0.00 | 0.00 | 1.826 | 0.000 | 0.00 | 8.5 |
| 2.8 | 3.24 | 3.39 | 3.45 | -0.03 | -0.02 | 0.11 | 0.00 | 0.00 | 0.00 | 0.00 | 0.00 | 0.00 | 1.833 | 0.000 | 0.00 | 8.6 |
| 2.9 | 3.26 | 3.41 | 3.48 | -0.03 | -0.02 | 0.11 | 0.00 | 0.00 | 0.00 | 0.00 | 0.00 | 0.00 | 1.840 | 0.000 | 0.00 | 8.7 |
| 3.0 | 3.29 | 3.44 | 3.51 | -0.03 | -0.02 | 0.11 | 0.00 | 0.00 | 0.00 | 0.00 | 0.00 | 0.00 | 1.847 | 0.000 | 0.00 | 8.9 |
| 3.1 | 3.31 | 3.47 | 3.54 | -0.04 | -0.02 | 0.11 | 0.00 | 0.00 | 0.00 | 0.00 | 0.00 | 0.00 | 1.855 | 0.000 | 0.00 | 9.0 |
| 3.2 | 3.34 | 3.51 | 3.58 | -0.04 | -0.02 | 0.12 | 0.00 | 0.00 | 0.00 | 0.00 | 0.00 | 0.00 | 1.864 | 0.000 | 0.00 | 9.1 |
| 3.3 | 3.37 | 3.54 | 3.62 | -0.04 | -0.02 | 0.12 | 0.00 | 0.00 | 0.00 | 0.00 | 0.00 | 0.00 | 1.874 | 0.000 | 0.00 | 9.2 |
| 3.4 | 3.41 | 3.58 | 3.66 | -0.04 | -0.02 | 0.12 | 0.00 | 0.00 | 0.00 | 0.00 | 0.00 | 0.00 | 1.885 | 0.000 | 0.00 | 9.4 |
| 3.5 | 3.45 | 3.63 | 3.71 | -0.04 | -0.02 | 0.12 | 0.00 | 0.00 | 0.00 | 0.00 | 0.00 | 0.00 | 1.896 | 0.000 | 0.00 | 9.6 |
| 3.6 | 3.49 | 3.68 | 3.77 | -0.04 | -0.02 | 0.13 | 0.00 | 0.00 | 0.00 | 0.00 | 0.00 | 0.00 | 1.910 | 0.000 | 0.00 | 9.8 |
| 3.7 | 3.55 | 3.75 | 3.83 | -0.04 | -0.02 | 0.13 | 0.00 | 0.00 | 0.00 | 0.00 | 0.00 | 0.00 | 1.926 | 0.001 | 0.02 | 10.0 |
| 3.8 | 3.59 | 3.81 | 3.90 | -0.04 | -0.03 | 0.14 | 0.01 | 0.01 | 0.01 | 0.00 | 0.00 | 0.00 | 1.941 | 0.002 | 0.09 | 10.2 |
| 3.9 | 3.66 | 3.89 | 3.98 | -0.04 | -0.02 | 0.15 | 0.00 | 0.01 | 0.01 | 0.00 | 0.00 | 0.00 | 1.961 | 0.002 | 0.09 | 10.5 |
| 4.0 | 3.75 | 4.06 | 4.13 | -0.02 | -0.02 | 0.17 | 0.04 | 0.01 | 0.02 | -0.02 | 0.02 | -0.01 | 1.995 | 0.006 | 0.23 | 11.0 |
| 4.1 | 3.89 | 4.33 | 4.32 | 0.05 | 0.04 | 0.29 | 0.06 | 0.37 | 0.34 | 0.04 | 0.06 | 0.28 | 2.046 | 0.063 | 2.63 | 11.8 |
| 4.2 | 3.99 | 4.22 | 4.27 | -0.03 | -0.16 | 0.00 | 0.26 | 0.53 | 0.25 | 0.11 | -0.04 | 0.00 | 2.041 | 0.084 | 3.59 | 11.8 |
| 4.3 | 3.87 | 3.90 | 4.28 | -0.14 | -0.07 | 0.02 | 0.10 | 0.18 | 0.12 | 0.06 | 0.00 | 0.03 | 2.005 | 0.033 | 1.46 | 11.2 |
| 4.4 | 4.04 | 4.13 | 4.40 | -0.14 | -0.04 | 0.03 | 0.18 | 0.38 | 0.50 | 0.09 | -0.04 | -0.09 | 2.049 | 0.087 | 3.87 | 11.9 |
| 4.5 | 4.19 | 4.24 | 4.60 | -0.18 | -0.08 | 0.04 | 0.21 | 0.31 | 0.22 | 0.11 | -0.05 | -0.06 | 2.085 | 0.059 | 2.67 | 12.4 |
| 4.6 | 4.48 | 4.44 | 5.14 | -0.24 | 0.02 | -0.06 | 0.23 | 0.19 | 0.56 | -0.01 | 0.05 | -0.05 | 2.166 | 0.075 | 3.52 | 13.6 |
| 4.7 | 4.68 | 4.71 | 5.30 | -0.14 | -0.31 | -0.19 | 0.58 | 0.36 | 0.96 | -0.06 | -0.03 | -0.23 | 2.218 | 0.142 | 6.79 | 14.5 |
| 4.8 | 4.91 | 5.16 | 5.21 | -0.12 | -0.24 | -0.10 | 1.23 | 0.40 | 0.49 | -0.20 | -0.03 | -0.24 | 2.261 | 0.157 | 7.64 | 15.2 |
| 4.9 | 3.91 | 5.18 | 6.04 | -0.45 | 0.12 | -0.22 | 1.62 | 0.80 | 0.93 | -0.03 | -0.48 | -0.46 | 2.259 | 0.248 | 12.29 | 15.5 |
| 5.0 | 4.03 | 4.71 | 5.25 | -0.32 | 0.47 | 0.59 | 1.48 | 0.67 | 0.89 | -0.45 | -0.06 | 0.10 | 2.172 | 0.233 | 11.81 | 14.1 |
| 5.1 | 3.59 | 5.10 | 5.28 | -0.68 | -0.84 | 0.20 | 1.55 | 2.01 | 1.76 | -0.61 | 0.11 | -0.52 | 2.195 | 0.404 | 20.87 | 15.2 |
| 5.2 | 3.66 | 4.01 | 4.08 | 0.25 | -0.39 | 0.76 | 1.33 | 2.29 | 2.79 | -1.05 | -0.38 | -0.29 | 2.046 | 0.523 | 27.55 | 15.0 |
| 5.3 | 3.70 | 4.03 | 4.46 | 0.49 | -0.15 | 0.83 | 0.95 | 1.67 | 1.66 | -0.22 | -0.25 | -0.09 | 2.046 | 0.349 | 18.76 | 12.9 |
| 5.4 | 4.13 | 4.39 | 3.48 | 0.52 | 0.27 | 0.82 | 1.32 | 1.54 | 1.86 | -0.20 | -0.05 | 0.52 | 2.037 | 0.387 | 21.17 | 13.0 |
| 5.5 | 3.64 | 4.09 | 3.98 | 0.40 | -0.19 | 0.54 | 1.16 | 1.96 | 1.47 | -0.06 | 0.05 | 0.65 | 2.012 | 0.379 | 21.14 | 12.6 |
| 5.6 | 3.52 | 3.42 | 3.72 | 0.59 | 0.00 | 0.27 | 1.27 | 1.58 | 1.65 | 0.17 | -0.38 | -0.35 | 1.924 | 0.390 | 22.13 | 11.7 |
| 5.7 | 3.67 | 3.48 | 3.72 | 0.00 | 0.15 | 0.63 | 1.23 | 1.67 | 2.04 | 0.47 | 0.03 | 0.19 | 1.949 | 0.422 | 24.40 | 12.3 |
| 5.8 | 4.24 | 3.97 | 4.24 | 0.01 | -0.10 | 0.41 | 0.97 | 0.82 | 0.92 | -0.01 | 0.19 | 0.01 | 2.049 | 0.220 | 12.93 | 12.3 |
| 5.9 | 4.39 | 4.61 | 4.09 | 0.27 | -0.15 | 0.73 | 2.41 | 1.65 | 2.29 | 0.46 | -0.11 | -0.08 | 2.147 | 0.493 | 29.45 | 15.4 |
| 6.0 | 2.60 | 4.61 | 4.08 | -0.37 | -0.15 | 0.77 | 1.35 | 1.44 | 1.19 | 0.04 | -0.02 | 0.13 | 1.969 | 0.337 | 20.48 | 11.7 |
| 6.1 | 3.84 | 4.28 | 4.47 | -0.25 | -0.11 | 0.89 | 1.05 | 1.88 | 1.72 | -0.05 | -0.28 | 0.50 | 2.082 | 0.373 | 23.05 | 13.4 |
| 6.2 | 3.53 | 3.73 | 4.41 | -0.46 | -0.33 | 1.16 | 1.62 | 1.87 | 2.30 | -0.30 | -0.26 | 0.64 | 2.029 | 0.475 | 29.84 | 13.3 |
| 6.3 | 3.75 | 4.60 | 4.76 | -0.12 | 0.02 | 0.87 | 1.29 | 2.46 | 2.86 | -0.14 | -0.40 | 1.04 | 2.152 | 0.512 | 32.71 | 15.3 |
| 6.4 | 5.59 | 4.83 | 4.20 | -0.53 | -0.57 | 0.54 | 1.80 | 2.53 | 4.04 | -0.17 | -0.05 | 1.37 | 2.290 | 0.609 | 39.52 | 18.4 |
| 6.5 | 3.91 | 4.60 | 6.17 | -0.86 | -0.82 | 0.78 | 2.63 | 2.88 | 3.35 | -0.44 | -0.85 | 1.31 | 2.303 | 0.641 | 42.24 | 18.1 |
| 6.6 | 2.00 | 2.36 | 1.37 | 0.99 | 2.13 | -0.91 | 2.58 | 4.89 | 4.35 | -1.18 | -1.49 | 1.85 | 1.773 | 1.111 | 74.32 | 22.4 |
| 6.7 | 3.85 | 2.31 | 3.20 | 0.24 | 1.71 | -0.51 | 2.91 | 3.22 | 3.61 | -1.02 | 1.01 | 0.93 | 1.951 | 0.831 | 56.44 | 17.6 |
| 6.8 | 2.48 | 2.12 | 1.00 | 1.05 | 0.48 | -1.13 | 1.95 | 2.59 | 4.49 | -0.21 | 0.43 | 1.20 | 1.644 | 0.916 | 63.11 | 18.0 |
| 6.9 | 4.02 | 3.17 | 2.02 | 0.88 | 0.58 | -0.64 | 1.65 | 1.93 | 1.09 | -0.10 | -0.03 | 0.24 | 1.804 | 0.432 | 30.18 | 10.9 |
| 7.0 | 2.95 | 2.88 | 1.60 | 0.70 | 0.30 | -0.84 | 1.73 | 1.88 | 2.65 | 0.19 | 0.26 | 0.50 | 1.690 | 0.618 | 43.86 | 12.8 |
| 7.1 | 4.64 | 4.32 | 2.58 | 1.23 | 0.36 | -0.65 | 2.28 | 2.31 | 2.22 | 0.55 | -0.14 | 0.13 | 2.039 | 0.556 | 40.04 | 14.8 |
| 7.2 | 3.30 | 2.90 | 2.52 | 0.18 | 0.97 | -0.25 | 3.49 | 3.84 | 1.96 | 1.52 | 0.49 | 0.18 | 1.892 | 0.819 | 59.78 | 15.8 |
| 7.3 | 3.53 | 2.58 | 3.21 | 0.33 | 0.72 | -0.27 | 3.04 | 3.45 | 2.32 | 0.44 | 0.59 | 0.04 | 1.921 | 0.764 | 56.50 | 15.6 |
| 7.4 | 3.09 | 2.34 | 3.17 | -0.45 | 0.43 | -0.60 | 2.49 | 1.94 | 2.16 | 0.32 | 0.35 | 0.05 | 1.801 | 0.610 | 45.76 | 12.5 |
| 7.5 | 3.58 | 2.91 | 4.09 | -0.30 | 0.83 | -0.36 | 3.45 | 1.83 | 3.04 | 0.21 | 1.03 | -0.14 | 2.002 | 0.693 | 52.69 | 15.2 |
| 7.6 | 2.51 | 3.29 | 2.82 | -0.37 | 0.08 | -0.68 | 3.88 | 2.34 | 3.25 | 0.14 | 1.06 | -0.20 | 1.889 | 0.835 | 64.31 | 16.5 |
| 7.7 | 1.61 | 2.71 | 2.42 | -0.19 | -0.64 | -0.29 | 2.62 | 3.16 | 4.10 | -0.18 | 0.52 | -0.55 | 1.765 | 0.933 | 72.80 | 17.1 |
| 7.8 | 1.41 | 3.01 | 0.52 | -0.08 | -0.51 | 0.16 | 1.75 | 3.10 | 1.54 | -0.07 | -0.12 | -0.21 | 1.474 | 0.723 | 57.19 | 13.1 |
| 7.9 | 2.11 | -0.11 | 1.64 | 0.04 | -0.15 | 0.15 | 1.82 | 3.04 | 1.73 | -0.18 | 0.11 | 0.06 | 1.364 | 0.805 | 64.47 | 14.5 |
| 8.0 | 1.61 | 1.70 | 1.67 | 0.23 | -0.51 | -0.04 | 1.58 | 2.01 | 1.57 | -0.03 | 0.01 | 0.13 | 1.422 | 0.604 | 48.99 | 9.2 |
| 8.1 | 2.12 | 1.59 | 1.74 | 0.07 | -0.41 | -0.04 | 1.62 | 1.67 | 1.66 | 0.17 | 0.05 | 0.13 | 1.462 | 0.565 | 46.39 | 8.6 |
| 8.2 | 2.06 | 1.85 | 1.80 | 0.13 | -0.29 | 0.03 | 1.82 | 1.90 | 1.85 | 0.09 | -0.35 | -0.10 | 1.511 | 0.615 | 51.14 | 9.5 |
| 8.3 | 2.35 | 2.14 | 2.06 | 0.14 | -0.22 | 0.05 | 1.41 | 1.51 | 1.27 | 0.02 | -0.32 | 0.03 | 1.545 | 0.451 | 37.96 | 7.5 |
| 8.4 | 2.08 | 1.75 | 1.93 | -0.02 | 0.04 | -0.19 | 1.47 | 2.24 | 1.35 | 0.45 | -0.38 | 0.27 | 1.495 | 0.564 | 48.04 | 9.0 |
| 8.5 | 2.43 | 1.56 | 2.09 | -0.11 | 0.15 | 0.03 | 1.27 | 1.16 | 1.51 | 0.11 | -0.40 | -0.19 | 1.490 | 0.441 | 37.97 | 7.1 |
| 8.6 | 2.39 | 1.82 | 2.40 | 0.02 | 0.50 | 0.21 | 1.88 | 1.50 | 2.19 | 0.34 | 0.08 | 0.21 | 1.594 | 0.582 | 50.74 | 9.8 |
| 8.7 | 2.66 | 2.21 | 2.04 | -0.03 | 0.24 | 0.15 | 1.24 | 1.00 | 1.45 | 0.00 | -0.15 | 0.20 | 1.567 | 0.392 | 34.60 | 7.2 |
| 8.8 | 2.59 | 2.56 | 2.29 | 0.12 | 0.48 | 0.12 | 2.28 | 1.92 | 2.28 | 0.52 | 0.59 | 0.80 | 1.699 | 0.636 | 56.71 | 11.4 |
| 8.9 | 2.45 | 2.16 | 1.70 | -0.19 | -0.04 | -0.28 | 1.59 | 1.10 | 1.40 | 0.07 | -0.02 | -0.13 | 1.518 | 0.450 | 40.56 | 7.3 |
| 9.0 | 2.67 | 2.94 | 1.93 | -0.11 | 0.17 | -0.28 | 1.90 | 1.76 | 1.50 | 0.31 | 0.04 | 0.07 | 1.667 | 0.515 | 46.98 | 9.8 |
| 9.1 | 2.34 | 2.20 | 1.92 | -0.32 | 0.18 | -0.06 | 1.70 | 1.81 | 1.12 | 0.14 | -0.02 | -0.03 | 1.550 | 0.497 | 45.85 | 8.3 |
| 9.2 | 2.74 | 2.27 | 2.33 | -0.28 | 0.27 | 0.04 | 1.69 | 1.47 | 0.96 | -0.03 | 0.13 | -0.07 | 1.620 | 0.424 | 39.58 | 8.1 |
| 9.3 | 2.12 | 2.21 | 2.46 | -0.11 | 0.14 | 0.01 | 2.00 | 1.70 | 1.28 | 0.09 | 0.08 | 0.06 | 1.593 | 0.521 | 49.14 | 9.0 |
| 9.4 | 2.18 | 2.32 | 2.71 | -0.20 | 0.12 | 0.10 | 2.12 | 1.60 | 1.60 | 0.11 | 0.23 | 0.07 | 1.643 | 0.540 | 51.44 | 9.8 |
| 9.5 | 2.36 | 2.53 | 2.56 | -0.25 | 0.24 | -0.15 | 1.45 | 1.56 | 1.69 | 0.01 | -0.14 | 0.20 | 1.646 | 0.476 | 45.80 | 9.1 |
| 9.6 | 2.32 | 2.52 | 2.60 | -0.29 | 0.19 | -0.19 | 2.55 | 1.92 | 2.11 | -0.20 | 0.56 | 0.10 | 1.701 | 0.645 | 62.72 | 11.7 |
| 9.7 | 1.38 | 2.64 | 1.89 | -0.32 | -0.27 | -0.11 | 2.02 | 1.47 | 1.83 | 0.00 | 0.44 | -0.10 | 1.520 | 0.583 | 57.29 | 10.0 |
| 9.8 | 1.93 | 2.72 | 2.21 | -0.31 | -0.22 | -0.11 | 1.56 | 1.83 | 1.50 | -0.20 | 0.22 | 0.04 | 1.595 | 0.510 | 50.65 | 8.9 |
| 9.9 | 2.19 | 2.99 | 2.49 | -0.32 | -0.13 | 0.06 | 1.78 | 2.63 | 1.86 | -0.43 | 0.07 | 0.01 | 1.712 | 0.611 | 61.26 | 11.3 |
| 10.0 | 1.89 | 2.15 | 2.18 | -0.17 | 0.02 | 0.07 | 1.44 | 1.78 | 1.53 | -0.23 | 0.16 | -0.12 | 1.531 | 0.517 | 52.44 | 8.2 |
| 10.1 | 2.20 | 2.51 | 2.47 | 0.06 | -0.15 | 0.31 | 1.66 | 2.03 | 1.69 | -0.40 | 0.15 | -0.05 | 1.641 | 0.547 | 55.95 | 9.9 |
| 10.2 | 2.09 | 2.65 | 2.48 | 0.07 | -0.12 | 0.05 | 1.67 | 2.08 | 1.81 | -0.24 | 0.03 | 0.16 | 1.650 | 0.562 | 58.06 | 10.1 |
| 10.3 | 2.18 | 2.31 | 2.47 | -0.06 | -0.15 | 0.16 | 1.50 | 2.33 | 1.80 | -0.25 | -0.02 | 0.38 | 1.628 | 0.577 | 60.23 | 10.0 |
| 10.4 | 2.33 | 2.24 | 2.61 | 0.14 | -0.02 | 0.00 | 1.50 | 1.85 | 1.98 | -0.21 | -0.05 | 0.37 | 1.640 | 0.543 | 57.20 | 9.7 |
| 10.5 | 2.15 | 2.00 | 2.40 | 0.20 | 0.06 | -0.35 | 1.98 | 2.23 | 2.06 | -0.13 | 0.13 | 0.48 | 1.613 | 0.647 | 68.90 | 11.3 |
| 10.6 | 2.16 | 2.31 | 2.62 | 0.08 | 0.01 | -0.40 | 1.54 | 2.12 | 2.02 | -0.11 | 0.03 | 0.04 | 1.641 | 0.577 | 62.02 | 10.3 |
| 10.7 | 2.46 | 2.43 | 2.32 | 0.11 | -0.10 | -0.01 | 1.50 | 2.04 | 2.13 | -0.23 | 0.04 | 0.03 | 1.653 | 0.572 | 62.03 | 10.3 |
| 10.8 | 2.62 | 2.40 | 2.37 | 0.18 | 0.17 | -0.22 | 1.70 | 1.71 | 1.81 | -0.14 | 0.05 | -0.01 | 1.655 | 0.526 | 57.59 | 9.7 |
| 10.9 | 2.55 | 2.83 | 2.53 | 0.17 | -0.03 | -0.11 | 1.69 | 2.27 | 2.05 | -0.14 | 0.11 | -0.01 | 1.724 | 0.581 | 64.20 | 11.1 |
| 11.0 | 2.63 | 2.41 | 2.38 | 0.26 | 0.07 | -0.02 | 1.60 | 2.06 | 1.91 | 0.04 | 0.26 | -0.01 | 1.668 | 0.556 | 62.02 | 10.2 |
| 11.1 | 2.74 | 2.74 | 2.68 | 0.10 | -0.12 | -0.12 | 1.92 | 2.57 | 2.00 | 0.08 | 0.29 | 0.09 | 1.761 | 0.614 | 69.11 | 12.0 |
| 11.2 | 2.83 | 2.57 | 2.70 | 0.16 | -0.02 | -0.13 | 2.24 | 2.61 | 2.20 | -0.02 | 0.12 | 0.00 | 1.772 | 0.663 | 75.28 | 12.8 |
| 11.3 | 2.58 | 2.16 | 2.78 | 0.15 | -0.13 | 0.00 | 2.58 | 2.88 | 2.74 | -0.02 | 0.26 | -0.09 | 1.764 | 0.776 | 88.86 | 14.5 |
| 11.4 | 2.30 | 2.18 | 2.62 | 0.31 | -0.23 | 0.11 | 2.48 | 2.84 | 2.72 | -0.03 | 0.26 | 0.09 | 1.723 | 0.777 | 89.83 | 14.2 |
| 11.5 | 2.33 | 1.90 | 2.37 | -0.02 | -0.18 | 0.12 | 2.19 | 2.67 | 2.90 | 0.14 | 0.21 | 0.34 | 1.672 | 0.773 | 90.11 | 13.6 |
| 11.6 | 2.19 | 1.80 | 1.74 | 0.21 | -0.38 | -0.10 | 2.35 | 2.50 | 2.93 | 0.21 | -0.01 | 0.19 | 1.602 | 0.809 | 95.10 | 13.9 |
| 11.7 | 2.06 | 1.52 | 2.07 | -0.09 | -0.22 | -0.04 | 2.50 | 2.43 | 2.86 | 0.04 | -0.12 | 0.29 | 1.595 | 0.814 | 96.52 | 13.8 |
| 11.8 | 2.12 | 1.66 | 1.91 | -0.01 | -0.22 | -0.23 | 2.65 | 2.61 | 3.42 | 0.14 | -0.04 | 0.13 | 1.636 | 0.884 | 105.69 | 15.3 |
| 11.9 | 2.15 | 1.73 | 1.42 | 0.02 | -0.03 | -0.07 | 2.74 | 2.51 | 3.08 | 0.16 | -0.04 | -0.02 | 1.590 | 0.873 | 105.31 | 15.0 |
| 12.0 | 1.96 | 1.65 | 1.40 | -0.03 | -0.16 | -0.04 | 2.92 | 2.46 | 2.69 | 0.08 | 0.06 | 0.06 | 1.556 | 0.865 | 105.16 | 14.6 |
| 12.1 | 1.57 | 1.71 | 1.67 | -0.18 | -0.10 | -0.05 | 2.58 | 2.46 | 2.92 | 0.04 | 0.06 | 0.07 | 1.545 | 0.859 | 105.32 | 14.4 |
| 12.2 | 1.59 | 1.47 | 1.22 | -0.15 | -0.11 | -0.09 | 2.51 | 2.67 | 2.82 | 0.12 | -0.06 | 0.28 | 1.491 | 0.893 | 110.46 | 14.9 |
| 12.3 | 1.61 | 1.65 | 1.06 | -0.17 | -0.14 | -0.29 | 2.59 | 2.50 | 2.61 | -0.02 | 0.04 | 0.23 | 1.480 | 0.867 | 108.05 | 14.5 |
| 12.4 | 1.35 | 1.35 | 0.94 | 0.01 | -0.18 | -0.21 | 2.40 | 2.58 | 2.34 | -0.01 | -0.18 | 0.02 | 1.403 | 0.869 | 109.24 | 14.2 |
| 12.5 | 1.54 | 1.38 | 1.44 | -0.10 | -0.20 | -0.13 | 2.19 | 2.20 | 2.08 | 0.09 | -0.02 | 0.00 | 1.423 | 0.758 | 96.00 | 11.8 |
| 12.6 | 1.74 | 1.26 | 1.23 | -0.01 | -0.14 | -0.27 | 2.27 | 2.14 | 2.18 | -0.01 | -0.05 | 0.01 | 1.417 | 0.774 | 98.87 | 12.3 |
| 12.7 | 1.65 | 1.54 | 1.28 | -0.01 | -0.18 | -0.20 | 2.11 | 2.13 | 2.07 | 0.09 | -0.11 | -0.09 | 1.426 | 0.738 | 95.06 | 11.4 |
| 12.8 | 1.79 | 1.41 | 1.47 | -0.03 | -0.23 | -0.27 | 2.47 | 2.04 | 2.23 | 0.03 | -0.32 | -0.10 | 1.464 | 0.767 | 99.44 | 12.1 |
| 12.9 | 1.40 | 1.48 | 1.23 | -0.04 | 0.16 | -0.10 | 2.20 | 1.89 | 1.95 | 0.06 | -0.12 | 0.04 | 1.379 | 0.730 | 95.45 | 11.0 |
| 13.0 | 1.46 | 1.72 | 1.45 | -0.24 | 0.01 | -0.07 | 2.29 | 2.65 | 2.21 | -0.05 | -0.12 | -0.24 | 1.480 | 0.806 | 106.16 | 12.9 |
| 13.1 | 1.31 | 1.35 | 1.31 | 0.07 | -0.03 | -0.16 | 2.16 | 2.18 | 2.21 | -0.11 | 0.07 | 0.00 | 1.391 | 0.783 | 104.00 | 12.1 |
| 13.2 | 1.59 | 1.48 | 1.26 | -0.07 | -0.05 | -0.09 | 2.23 | 2.31 | 1.97 | -0.05 | 0.03 | 0.15 | 1.423 | 0.762 | 101.99 | 11.8 |
| 13.3 | 1.25 | 1.31 | 1.25 | -0.03 | -0.26 | -0.37 | 2.46 | 2.38 | 2.12 | -0.02 | 0.00 | 0.03 | 1.398 | 0.829 | 111.72 | 13.4 |
| 13.4 | 1.58 | 1.44 | 1.84 | 0.07 | -0.45 | -0.54 | 2.40 | 2.66 | 2.67 | 0.28 | -0.52 | -0.55 | 1.527 | 0.843 | 114.50 | 14.0 |
| 13.5 | 0.75 | 0.66 | 0.59 | -0.21 | 0.25 | 0.25 | 2.71 | 2.88 | 3.04 | 0.14 | -0.57 | -0.67 | 1.346 | 1.068 | 146.18 | 18.6 |
| 13.6 | 1.09 | 0.77 | 0.72 | -0.28 | 0.28 | 0.22 | 2.36 | 2.53 | 2.45 | -0.09 | -0.28 | -0.27 | 1.314 | 0.931 | 128.28 | 15.7 |
| 14.0 | 1.20 | 1.08 | 1.08 | -0.04 | 0.01 | 0.03 | 2.17 | 2.15 | 1.97 | -0.11 | 0.11 | -0.04 | 1.322 | 0.793 | 112.58 | 12.2 |
| 14.5 | 0.79 | 0.80 | 0.46 | 0.03 | 0.08 | 0.06 | 1.97 | 2.08 | 2.28 | -0.03 | -0.12 | 0.07 | 1.204 | 0.876 | 128.70 | 14.4 |
| 15.0 | 0.63 | 0.52 | 0.33 | 0.09 | 0.08 | -0.11 | 1.77 | 1.56 | 1.61 | 0.05 | 0.03 | 0.03 | 1.051 | 0.783 | 119.06 | 13.0 |
| 15.5 | 0.91 | 0.72 | 0.76 | 0.04 | 0.04 | -0.07 | 1.55 | 1.48 | 1.36 | -0.03 | -0.01 | -0.02 | 1.109 | 0.660 | 103.71 | 9.2 |
| 16.0 | 0.97 | 1.09 | 1.05 | 0.03 | 0.07 | -0.03 | 1.37 | 1.31 | 1.26 | -0.07 | 0.10 | 0.05 | 1.164 | 0.565 | 91.56 | 6.9 |
| 16.5 | 1.16 | 1.18 | 1.05 | 0.07 | 0.01 | -0.12 | 1.57 | 1.43 | 1.46 | 0.03 | 0.02 | -0.01 | 1.224 | 0.607 | 101.51 | 7.9 |
| 17.0 | 1.28 | 1.17 | 1.12 | 0.05 | 0.11 | 0.02 | 1.66 | 1.75 | 1.63 | 0.02 | -0.02 | -0.11 | 1.274 | 0.659 | 113.55 | 9.1 |
| 17.5 | 1.28 | 1.33 | 1.30 | 0.03 | 0.07 | 0.01 | 2.13 | 1.86 | 1.71 | 0.07 | 0.03 | 0.11 | 1.342 | 0.708 | 125.62 | 10.3 |
| 18.0 | 1.02 | 0.97 | 1.06 | -0.11 | -0.14 | -0.08 | 2.28 | 2.14 | 2.03 | 0.01 | -0.03 | 0.05 | 1.302 | 0.826 | 150.64 | 13.0 |
| 18.5 | 0.61 | 0.70 | 0.91 | 0.07 | 0.02 | -0.12 | 2.22 | 2.17 | 2.16 | 0.06 | 0.16 | 0.01 | 1.234 | 0.885 | 165.92 | 14.6 |
| 19.0 | 0.35 | 0.33 | 0.56 | -0.04 | -0.02 | -0.09 | 1.98 | 2.16 | 2.13 | -0.06 | 0.08 | -0.09 | 1.128 | 0.926 | 178.28 | 16.3 |
| 19.5 | 0.13 | 0.13 | 0.12 | 0.07 | -0.05 | 0.00 | 1.60 | 1.71 | 1.75 | -0.09 | -0.11 | -0.08 | 0.954 | 0.884 | 174.73 | 17.0 |
| 20.0 | 0.12 | 0.09 | -0.02 | -0.01 | 0.01 | -0.03 | 1.71 | 1.67 | 1.77 | 0.03 | -0.13 | -0.03 | 0.944 | 0.909 | 184.35 | 18.0 |
| 20.5 | 0.03 | 0.03 | -0.07 | 0.03 | 0.04 | -0.04 | 1.55 | 1.42 | 1.35 | 0.02 | -0.05 | -0.08 | 0.848 | 0.850 | 176.51 | 18.1 |
| 21.0 | -0.02 | -0.04 | -0.03 | 0.02 | 0.03 | 0.06 | 1.22 | 1.29 | 1.24 | -0.04 | 0.00 | 0.01 | 0.781 | 0.800 | 170.25 | 18.1 |
| 21.5 | 0.11 | 0.01 | -0.04 | -0.01 | 0.01 | -0.01 | 1.15 | 1.17 | 1.13 | 0.05 | 0.06 | 0.01 | 0.768 | 0.750 | 163.39 | 16.7 |
| 22.0 | -0.14 | -0.11 | 0.08 | 0.06 | -0.02 | 0.01 | 1.17 | 0.95 | 1.07 | 0.01 | 0.04 | -0.03 | 0.710 | 0.748 | 166.71 | 18.6 |
| 22.5 | 0.03 | -0.05 | -0.03 | 0.03 | 0.03 | 0.04 | 0.92 | 0.90 | 0.96 | 0.00 | 0.01 | -0.01 | 0.675 | 0.687 | 156.57 | 17.7 |
| 23.0 | 0.08 | 0.09 | 0.07 | 0.04 | 0.01 | 0.02 | 0.86 | 0.82 | 0.86 | 0.02 | 0.02 | -0.01 | 0.682 | 0.619 | 144.41 | 15.1 |
| 23.5 | 0.19 | 0.09 | 0.11 | 0.02 | -0.01 | -0.02 | 0.85 | 0.78 | 0.78 | 0.04 | 0.01 | 0.00 | 0.687 | 0.586 | 139.52 | 13.9 |
| 24.0 | 0.17 | 0.19 | 0.16 | 0.00 | 0.00 | 0.00 | 0.79 | 0.73 | 0.73 | -0.01 | 0.01 | 0.00 | 0.686 | 0.546 | 132.76 | 12.6 |
| 24.5 | 0.12 | 0.10 | 0.16 | -0.01 | -0.01 | -0.01 | 0.76 | 0.79 | 0.72 | 0.00 | 0.01 | -0.01 | 0.668 | 0.564 | 140.14 | 13.8 |
| 25.0 | 0.17 | 0.22 | 0.17 | 0.00 | 0.00 | 0.01 | 0.72 | 0.66 | 0.72 | 0.02 | 0.02 | -0.03 | 0.675 | 0.520 | 131.68 | 12.2 |

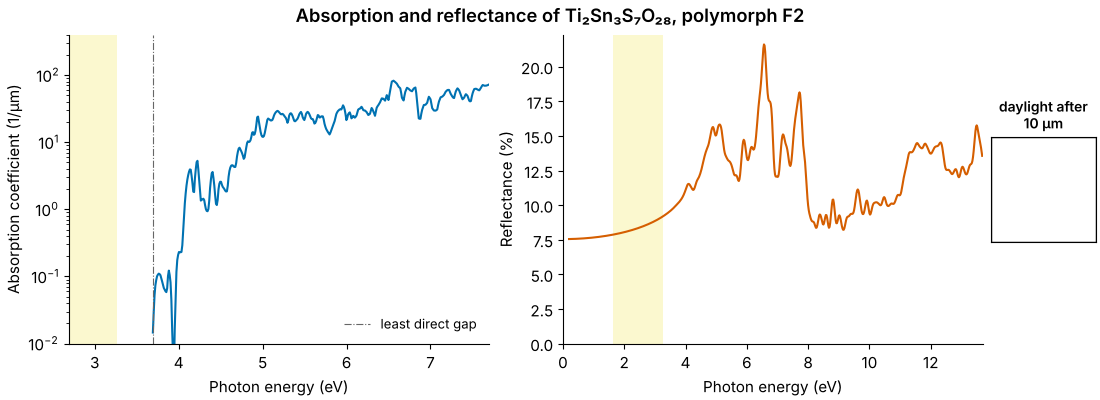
The absorption coefficient of the mean permittivity (left), and the reflectance face on as a mean over polarisations, smoothed by 0.05 eV (middle), moved up by 1.02 eV to HSE06's gap. Yellow marks the visible range. The square is the colour of daylight after 10 µm of the crystal, with no loss to reflection.

Daylight that has passed 10 µm of the crystal has the CIELAB coordinates L* 100, a* 0, b* 0, which is colourless. With no shift it has L* 100, a* -10, b* 21, which is yellow-green. Daylight and the eye are the CIE's standards, D65 and the observer of 1931. Excitons, which are left out, absorb below the gap, and so could colour it.

These are the most prominent peaks of the mean ε₂ between bands below 14 eV, after smoothing by 0.1 eV. The shares are those of the transitions within 0.25 eV of each, by the shells on which they start and end.

| Energy (eV) | ε₂ | Largest shares |
| --- | --- | --- |
| 5.20 | 1.93 | O p → Ti d 69% and O p → O p 14% |
| 6.56 | 3.63 | O p → Ti d 39%, O p → O p 17% and O p → Sn p 14% |
| 7.66 | 3.03 | O p → Ti d 31%, O p → Sn p 23% and O p → O p 15% |
| 11.56 | 2.69 | O p → O p 37%, O p → S p 14% and O p → Sn p 11% |

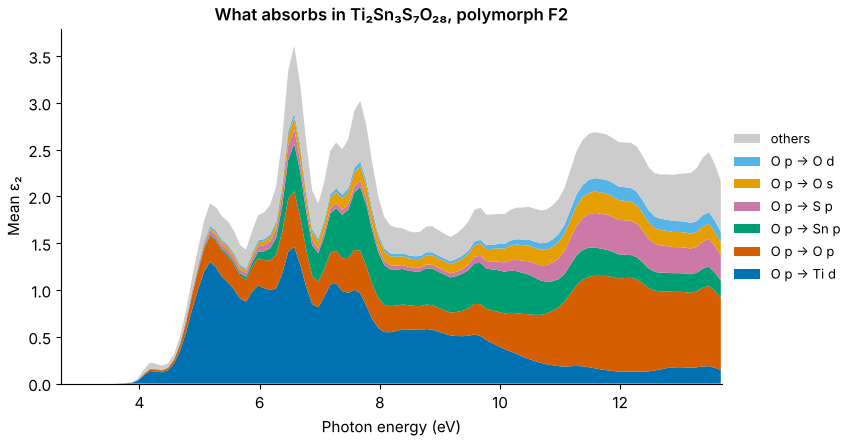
The mean ε₂, moved up by 1.02 eV to HSE06's gap, smoothed by 0.1 eV and split by the shells on which its transitions start and end. The shares are those at the coarser mesh's points, by the states' weights in the atoms' spheres.

#### Energy loss and films

A fast electron loses energy in proportion to −Im(1/ε), which peaks at a plasmon, where ε₁ passes through zero. A peak at which ε₁ stays far from zero comes from transitions between bands, and the main plasmon can lie above the range shown. Local fields, which are left out, move such peaks, and transitions above 30 eV count here only by their static part. The curve is highest near the end of its range, and isn't reliable there, since local fields can damp such a rise strongly and the calculated bands are running out.

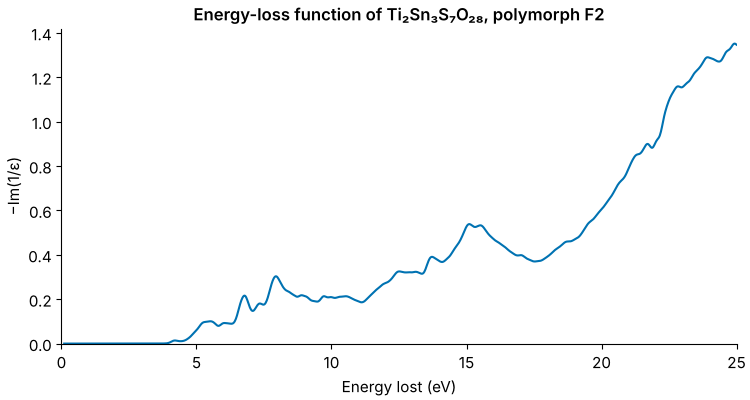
The loss function of the mean permittivity, as fast electrons would see it at small angles, moved up by 1.02 eV to HSE06's gap, smoothed by 0.1 eV.

| Peak (eV) | −Im(1/ε) | ε₁ there | ε₂ there |
| --- | --- | --- | --- |
| 15.10 | 0.54 | 0.63 | 1.55 |

A free-standing film of thickness d passes the share |(1 − r²) e^(iδ) / (1 − r² e^(2iδ))|² of the light, with r = (√ε − 1)/(√ε + 1) and δ = 2π √ε d/λ. The table gives it in %, for the mean permittivity.

| Wavelength (nm) | 50 nm | 200 nm | 1000 nm |
| --- | --- | --- | --- |
| 193 | 7.6 | 0.0 | 0.0 |
| 248 | 47.3 | 6.8 | 0.0 |
| 355 | 68.4 | 92.6 | 74.9 |
| 405 | 70.3 | 89.9 | 92.1 |
| 486 | 74.5 | 71.3 | 71.4 |
| 589 | 79.5 | 86.5 | 96.5 |
| 656 | 82.3 | 97.1 | 73.1 |
| 1064 | 91.7 | 78.5 | 79.2 |
| 1550 | 95.8 | 74.1 | 82.9 |
| 2500 | 98.3 | 82.5 | 75.4 |

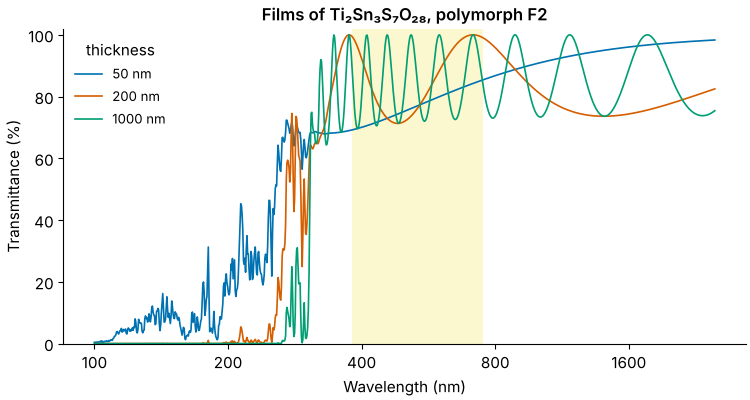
The transmittance of free-standing films of fine grains, with their interference fringes, moved up by 1.02 eV to HSE06's gap. Yellow marks the visible range.

#### Refractive index

Under the gap the principal indices are the roots of the tensor's eigenvalues, and the birefringence is the greatest less the least. The lattice's part, which lowers the index in the infrared, is left out.

| Wavelength (nm) | Least | Middle | Greatest | Mean | Birefringence |
| --- | --- | --- | --- | --- | --- |
| 355 | 1.854 | 1.882 | 1.949 | 1.895 | 0.096 |
| 405 | 1.815 | 1.838 | 1.902 | 1.852 | 0.087 |
| 486 | 1.784 | 1.804 | 1.864 | 1.817 | 0.080 |
| 589 | 1.765 | 1.783 | 1.841 | 1.796 | 0.076 |
| 656 | 1.757 | 1.775 | 1.832 | 1.788 | 0.075 |
| 1064 | 1.739 | 1.755 | 1.810 | 1.768 | 0.071 |
| 1550 | 1.734 | 1.750 | 1.804 | 1.762 | 0.070 |
| 2500 | 1.731 | 1.747 | 1.800 | 1.759 | 0.069 |
| 5000 | 1.730 | 1.745 | 1.799 | 1.758 | 0.069 |

The Abbe number is (n₅₈₉ − 1)/(n₄₈₆ − n₆₅₆) = 0.7960/0.02953 = 27. Infrared phonons and excitons, which are missing, would both lower it.

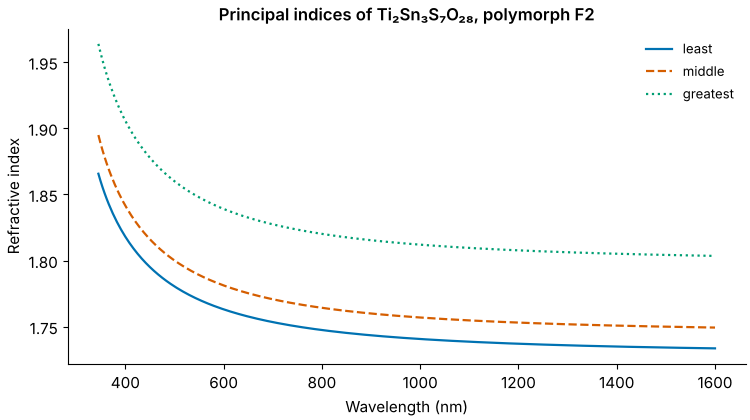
The three principal refractive indices where the crystal doesn't absorb by direct transitions, moved up by 1.02 eV to HSE06's gap. The lattice's part is left out.

Up to 2.77 eV the mean permittivity fits Sellmeier's form n² = 2.0195 + 1.0698 λ²/(λ² − 0.03950), with λ in µm, and misses by 9.0e-05 as a root mean square. From it come the group index, n − λ dn/dλ, and the dispersion of the group velocity, λ³/(2πc²) d²n/dλ². The lattice's part, which turns the dispersion negative in the infrared, is left out.

| Wavelength (nm) | Index | Group index | Dispersion (fs²/mm) |
| --- | --- | --- | --- |
| 486 | 1.818 | 1.960 | 455 |
| 589 | 1.796 | 1.883 | 312 |
| 656 | 1.788 | 1.855 | 260 |
| 1064 | 1.769 | 1.791 | 134 |
| 1550 | 1.763 | 1.773 | 87 |
| 2500 | 1.760 | 1.763 | 52 |

#### Excitons

The gap is indirect, so this is the exciton between the two band edges, and not the one that light makes directly. The band structure's run gave the edges' curvatures along x, y and z, as inverse masses in units of the free electron's: 0.147, 0.079, 0.215 for holes and 0.493, 0.010, 0.010 for electrons. Their means are 0.147 and 0.171, so the reduced mass is μ = 1/(0.147 + 0.171) = 3.145. With the electronic permittivity ε = 3.09, the hydrogen model binds an exciton by 13.606 eV × μ/ε² = 4483 meV, at a radius of 0.529 Å × ε/μ = 0.5 Å. That radius is under 8 Å, the least at which the model is trusted here, so the number only says that the exciton is tightly bound.

#### As a solar absorber

A film of thickness d with a mirror behind it absorbs the share 1 − exp(−2αd) of each energy in the standard spectrum AM1.5G (ASTM G173, 1000 W/m²), which gives its short-circuit current J. Its dark current is taken as the emission of a perfect absorber with its gap of 3.6907 eV, without spin–orbit coupling, at 300 K: J₀ = 2πq (kT)³ (x² + 2x + 2) exp(−x)/(h³c²) = 5.64e-56 mA/cm², with q the electron's charge and x the gap over kT. So a weak edge lowers the current, and isn't allowed to raise the open-circuit voltage, V = kT ln(J/J₀ + 1)/q. The efficiency is the greatest power on the diode's curve, J × V × the fill factor, over the sunlight's. All the sunlight above the gap would give 0.2 mA/cm² and 0.6%, which is Shockley and Queisser's limit. Defects, reflection and transport are left out.

| Thickness (nm) | J (mA/cm²) | Share of the light above the gap (%) | V (V) | Fill factor | Efficiency (%) |
| --- | --- | --- | --- | --- | --- |
| 50 | 0.00 | 1 | 3.124 | 0.952 | 0.0 |
| 100 | 0.00 | 2 | 3.141 | 0.953 | 0.0 |
| 200 | 0.01 | 3 | 3.159 | 0.953 | 0.0 |
| 500 | 0.02 | 8 | 3.181 | 0.953 | 0.0 |
| 1000 | 0.03 | 15 | 3.197 | 0.953 | 0.1 |
| 2000 | 0.05 | 27 | 3.212 | 0.953 | 0.2 |
| 5000 | 0.10 | 52 | 3.229 | 0.954 | 0.3 |

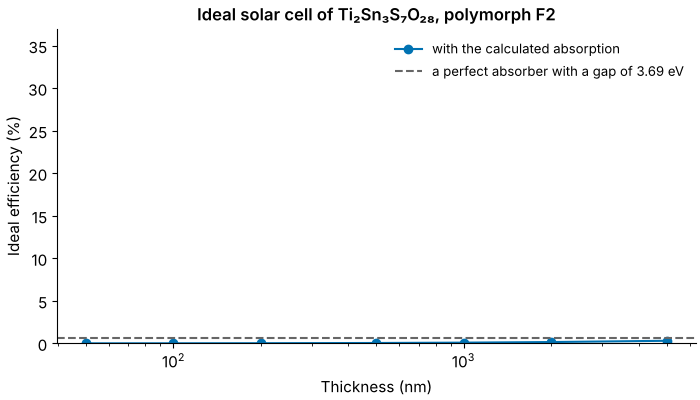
An ideal solar cell's efficiency against the film's thickness, with two passes of the light and a perfect absorber's dark current.

#### Error bars

Each value was found again from the coarser mesh's spectrum, and with the gap raised by its own error bar. Its error bar is the root of the sum of the two changes' squares. That covers the sampling of the Brillouin zone alone. The last column has each value with r²SCAN+rVV10's own gap, and so shows how much it hangs on the functional. Neither covers excitons, local fields or the lattice's motion.

|  | Finer mesh | Coarser mesh | Gap raised by its error bar | ± | With no shift |
| --- | --- | --- | --- | --- | --- |
| Mean electronic permittivity after the shift | 3.089 | 3.090 | 3.086 | 0.003 | 3.347 |
| Least principal permittivity | 2.990 | 2.996 | 2.987 | 0.006 | 3.227 |
| Greatest principal permittivity | 3.234 | 3.231 | 3.230 | 0.004 | 3.518 |
| Mean index at 589 nm | 1.7960 | 1.7961 | 1.7949 | 0.0011 | 1.8957 |
| Birefringence at 589 nm without local fields | 0.0762 | 0.0735 | 0.0761 | 0.0027 | 0.0923 |
| Abbe number | 27.0 | 27.1 | 27.1 | 0.2 | 15.1 |
| Energy at which absorption first reaches 1 per µm (eV) | 4.068 | 4.082 | 4.084 | 0.020 | 3.052 |
| Absorption 0.5 eV above the least direct gap (1/µm) | 2.76 | 1.52 | 2.34 | 1.31 | 1.77 |
| Absorption 1 eV above the least direct gap (1/µm) | 5.83 | 4.70 | 5.51 | 1.17 | 4.29 |
| Ideal solar efficiency of a 500 nm film (%) | 0.05 | 0.04 | 0.04 | 0.01 | 3.32 |
| Ideal solar efficiency of a 2 µm film (%) | 0.16 | 0.13 | 0.14 | 0.03 | 4.94 |
| Solar limit of a perfect absorber with the same gap (%) | 0.59 | 0.59 | 0.55 | 0.04 | 9.45 |
| Reflectance at 589 nm (%) | 8.11 | 8.11 | 8.09 | 0.02 | 9.57 |

The error bar of HSE06's gaps is the 0.0136 eV between its two meshes, and covers the mesh alone.

#### Limits

The shift rests on HSE06. Another hybrid can give another gap, which the error bars don't cover.

The exciton's radius is too small for the hydrogen model, so its binding is only a rough size.

Local fields differ between the axes, so they can change the birefringence by far more than its error bar here. A self-consistent response to a field includes them, and this spectrum doesn't.

HSE06's gap may not have fully settled, since a run with more cycles gives a slightly different one. The error bars don't cover that.



Further known sources of error: the limited number of empty bands.

## Carrier masses of Ti2Sn3S7O28 (F2)

The bands are VASP's, in r²SCAN, with a Hubbard U where the polymorph has one.

The values are those of state F2-1, which stands for the polymorph.

### The bands

The cell, in Å, is the one relaxed in r²SCAN+rVV10, with 40 atoms. Tensors below are in its Cartesian frame, directions in square brackets are the nearest short multiples of its vectors, within 8°, and k-points are fractions of its reciprocal vectors.

```
    4.9146    -0.0066    -0.0049
   -0.3740     9.3553     0.0069
   -1.4465    -0.8722    11.8692
```

The density was found in r²SCAN without spin–orbit coupling, in VASP, with plane waves to 500 eV on a 5×3×3 mesh. rVV10, which serves the forces, is left out.

VASP printed these iterations, with the energy, its change and the residuals:

```
       N       E                     dE             d eps       ncg     rms          rms(c)
DAV:   1    -0.396657949735E+03   -0.39666E+03   -0.75151E+00 15432   0.336E+01    0.514E+00
DAV:   2    -0.396211521117E+03    0.44643E+00   -0.16964E+00 15432   0.193E+01    0.310E+00
DAV:   3    -0.396132261580E+03    0.79260E-01   -0.31293E-01 15864   0.765E+00    0.187E+00
DAV:   4    -0.396138153930E+03   -0.58923E-02   -0.13736E-01 16008   0.410E+00    0.726E-01
DAV:   5    -0.396138784980E+03   -0.63105E-03   -0.34522E-02 15960   0.224E+00    0.411E-01
DAV:   6    -0.396139039367E+03   -0.25439E-03   -0.76925E-03 15816   0.121E+00    0.144E-01
DAV:   7    -0.396139166375E+03   -0.12701E-03   -0.23982E-03 13720   0.502E-01    0.110E-01
DAV:   8    -0.396139164846E+03    0.15287E-05   -0.66911E-04 10760   0.352E-01    0.525E-02
DAV:   9    -0.396139128543E+03    0.36303E-04   -0.33355E-04  8624   0.196E-01    0.162E-02
DAV:  10    -0.396139160719E+03   -0.32176E-04   -0.90402E-05  6752   0.157E-01    0.900E-03
DAV:  11    -0.396139151674E+03    0.90454E-05   -0.40025E-05  6624   0.115E-01    0.359E-03
DAV:  12    -0.396139148483E+03    0.31912E-05   -0.31258E-05  6624   0.103E-01
   1 F= -.39613915E+03 E0= -.39613915E+03  d E =-.128138E-39
```

Transport needs the bands' slopes within a few kT of each edge, which a uniform mesh smooths over where a valley is narrow. So the levels were found on an 8×6×4 mesh. No band bends sharply enough near an edge to need a finer spacing there. The mesh has 100 distinct k-points. 12 valence and 7 conduction bands come within 1.2 eV of the edges, and BoltzTraP2 fitted each by a Fourier series that reaches 103 Å in real space. The density, the levels and the fit took 6781 s on 16 CPUs (Intel Xeon).

These are the levels in eV that VASP returned at those k-points, beginning with the nearest to either edge. V1 is the highest valence level and C1 the lowest conduction level.

| k | V3 | V2 | V1 | C1 | C2 | C3 |
| --- | --- | --- | --- | --- | --- | --- |
| (0, 0.5, 0.5) | 1.3386 | 1.5383 | 1.8301 | 4.4828 | 4.8999 | 5.0065 |
| (0, 0, 0) | 1.4038 | 1.5438 | 1.7362 | 4.4807 | 4.9104 | 4.9999 |
| (0, 0, 0.25) | 1.3679 | 1.5200 | 1.7670 | 4.4808 | 4.9035 | 5.0041 |
| (0, 0, 0.5) | 1.2932 | 1.5119 | 1.7905 | 4.4810 | 4.8970 | 5.0078 |
| (0, 0.167, 0) | 1.4082 | 1.5436 | 1.7540 | 4.4810 | 4.9105 | 4.9976 |
| (0, 0.167, 0.25) | 1.3783 | 1.5198 | 1.7830 | 4.4811 | 4.9013 | 5.0025 |
| (0, 0.167, −0.25) | 1.3664 | 1.5330 | 1.7736 | 4.4814 | 4.9059 | 5.0034 |
| (0, 0.167, 0.5) | 1.3040 | 1.5200 | 1.7980 | 4.4815 | 4.8975 | 5.0077 |
| (0, 0.333, 0) | 1.4171 | 1.5435 | 1.7918 | 4.4819 | 4.9115 | 4.9918 |
| (0, 0.333, 0.25) | 1.3903 | 1.5297 | 1.8097 | 4.4820 | 4.9020 | 4.9997 |
| (0, 0.333, 0.5) | 1.3269 | 1.5332 | 1.8177 | 4.4823 | 4.8989 | 5.0070 |
| (0, 0.333, −0.25) | 1.3751 | 1.5434 | 1.8013 | 4.4823 | 4.9072 | 5.0005 |
| (0, 0.5, 0) | 1.4220 | 1.5437 | 1.8117 | 4.4824 | 4.9126 | 4.9883 |
| (0, 0.5, 0.25) | 1.3886 | 1.5403 | 1.8213 | 4.4826 | 4.9054 | 4.9983 |
| (0.125, 0.5, 0.25) | 1.3437 | 1.5425 | 1.8135 | 4.5219 | 4.9208 | 4.9611 |
| (0.125, 0.5, 0.5) | 1.3765 | 1.5343 | 1.8117 | 4.5221 | 4.9111 | 4.9753 |
| (0.125, −0.333, 0.5) | 1.3768 | 1.5139 | 1.8103 | 4.5259 | 4.9123 | 4.9755 |
| (0.125, −0.333, 0.25) | 1.3256 | 1.5378 | 1.8063 | 4.5257 | 4.9238 | 4.9643 |
| (0.125, 0.5, 0) | 1.3901 | 1.5501 | 1.8016 | 4.5218 | 4.9183 | 4.9675 |
| (0.125, 0.5, −0.25) | 1.4141 | 1.5412 | 1.7996 | 4.5220 | 4.9095 | 4.9809 |
| (0.125, 0.333, 0.25) | 1.3382 | 1.5469 | 1.7988 | 4.5185 | 4.9161 | 4.9640 |
| (0.125, −0.167, 0.5) | 1.3653 | 1.5014 | 1.7959 | 4.5264 | 4.9118 | 4.9774 |
| (0.125, −0.333, −0.25) | 1.4075 | 1.5308 | 1.7953 | 4.5258 | 4.9083 | 4.9823 |
| (0.125, 0.333, 0.5) | 1.3668 | 1.5437 | 1.7940 | 4.5188 | 4.9085 | 4.9775 |
| (0.125, 0.333, 0) | 1.3974 | 1.5505 | 1.7813 | 4.5183 | 4.9185 | 4.9683 |
| (0.125, 0.333, −0.25) | 1.4167 | 1.5469 | 1.7762 | 4.5186 | 4.9105 | 4.9823 |
| (0.125, 0.167, 0) | 1.3841 | 1.5582 | 1.7504 | 4.5188 | 4.9187 | 4.9742 |
| (0.125, 0.167, 0.25) | 1.3154 | 1.5445 | 1.7795 | 4.5189 | 4.9156 | 4.9691 |
| (0.125, 0.167, −0.25) | 1.4137 | 1.5412 | 1.7500 | 4.5193 | 4.9107 | 4.9847 |
| (0.125, 0.167, 0.5) | 1.3574 | 1.5311 | 1.7785 | 4.5194 | 4.9078 | 4.9794 |
| (0.25, −0.333, 0.25) | 1.3522 | 1.5437 | 1.7913 | 4.5976 | 4.8971 | 4.9534 |
| (0.125, −0.333, 0) | 1.3699 | 1.5559 | 1.7906 | 4.5257 | 4.9179 | 4.9731 |
| (0.25, −0.167, 0.25) | 1.3503 | 1.5444 | 1.7895 | 4.6019 | 4.9021 | 4.9539 |
| (0.125, 0, 0) | 1.3666 | 1.5636 | 1.7414 | 4.5228 | 4.9194 | 4.9784 |
| (0.125, 0, 0.25) | 1.3005 | 1.5380 | 1.7757 | 4.5228 | 4.9195 | 4.9716 |
| (0.125, −0.167, 0.25) | 1.3053 | 1.5356 | 1.7878 | 4.5262 | 4.9230 | 4.9696 |
| (0.125, 0, 0.5) | 1.3559 | 1.5090 | 1.7818 | 4.5232 | 4.9097 | 4.9792 |
| (0.125, 0, −0.25) | 1.4079 | 1.5269 | 1.7510 | 4.5232 | 4.9105 | 4.9852 |
| (0.375, −0.167, 0.25) | 1.3817 | 1.5781 | 1.7861 | 4.6396 | 4.8460 | 4.9705 |
| (0.375, −0.167, 0) | 1.3459 | 1.5928 | 1.7859 | 4.6398 | 4.8471 | 4.9778 |
| (0.25, −0.333, 0.5) | 1.4027 | 1.5266 | 1.7845 | 4.5976 | 4.9024 | 4.9473 |
| (0.125, −0.167, 0) | 1.3603 | 1.5618 | 1.7613 | 4.5263 | 4.9189 | 4.9780 |
| (0.125, −0.167, −0.25) | 1.4045 | 1.5228 | 1.7723 | 4.5264 | 4.9092 | 4.9842 |
| (0.25, −0.333, 0) | 1.3224 | 1.5635 | 1.7840 | 4.5977 | 4.8926 | 4.9656 |
| (0.5, 0, 0) | 1.3642 | 1.6228 | 1.7833 | 4.6479 | 4.8253 | 4.9808 |
| (0.25, −0.167, 0.5) | 1.4070 | 1.5228 | 1.7830 | 4.6021 | 4.9035 | 4.9484 |
| (0.375, −0.167, 0.5) | 1.3942 | 1.5694 | 1.7806 | 4.6396 | 4.8454 | 4.9639 |
| (0.5, 0, 0.25) | 1.3771 | 1.6136 | 1.7805 | 4.6477 | 4.8198 | 4.9747 |
| (0.25, 0.5, 0.25) | 1.3586 | 1.5527 | 1.7803 | 4.5902 | 4.8924 | 4.9498 |
| (0.375, −0.167, −0.25) | 1.3572 | 1.5863 | 1.7802 | 4.6398 | 4.8464 | 4.9713 |
| (0.375, 0, 0) | 1.3569 | 1.6043 | 1.7780 | 4.6404 | 4.8483 | 4.9757 |
| (0.5, 0, 0.5) | 1.3905 | 1.6038 | 1.7777 | 4.6475 | 4.8141 | 4.9690 |
| (0.375, 0, 0.25) | 1.3846 | 1.5928 | 1.7769 | 4.6402 | 4.8426 | 4.9691 |
| (0.25, 0.5, 0) | 1.3421 | 1.5608 | 1.7768 | 4.5902 | 4.8911 | 4.9601 |
| (0.25, −0.167, 0) | 1.3193 | 1.5726 | 1.7767 | 4.6021 | 4.8977 | 4.9668 |
| (0.25, −0.333, −0.25) | 1.3744 | 1.5531 | 1.7766 | 4.5978 | 4.8961 | 4.9612 |
| (0.25, 0, 0.25) | 1.3542 | 1.5531 | 1.7762 | 4.5989 | 4.9022 | 4.9509 |
| (0.375, −0.333, 0) | 1.3366 | 1.5790 | 1.7744 | 4.6309 | 4.8442 | 4.9765 |
| (0.5, 0.167, 0) | 1.3597 | 1.6145 | 1.7742 | 4.6424 | 4.8244 | 4.9799 |
| (0.5, 0.167, −0.25) | 1.3809 | 1.5993 | 1.7742 | 4.6423 | 4.8246 | 4.9728 |
| (0.375, −0.333, 0.25) | 1.3722 | 1.5681 | 1.7735 | 4.6308 | 4.8447 | 4.9692 |
| (0.375, −0.333, −0.25) | 1.3528 | 1.5660 | 1.7713 | 4.6309 | 4.8489 | 4.9689 |
| (0.5, 0.167, 0.25) | 1.3623 | 1.6074 | 1.7711 | 4.6422 | 4.8183 | 4.9739 |
| (0.5, 0.167, 0.5) | 1.3857 | 1.5912 | 1.7711 | 4.6421 | 4.8183 | 4.9671 |
| (0.25, 0.5, 0.5) | 1.3997 | 1.5448 | 1.7705 | 4.5904 | 4.8996 | 4.9450 |
| (0.375, −0.333, 0.5) | 1.3887 | 1.5523 | 1.7705 | 4.6308 | 4.8497 | 4.9611 |
| (0.375, 0, −0.25) | 1.3698 | 1.6009 | 1.7697 | 4.6404 | 4.8463 | 4.9695 |
| (0.25, −0.167, −0.25) | 1.3743 | 1.5607 | 1.7693 | 4.6022 | 4.8981 | 4.9622 |
| (0.375, 0, 0.5) | 1.3978 | 1.5880 | 1.7689 | 4.6403 | 4.8405 | 4.9633 |
| (0.25, 0.5, −0.25) | 1.3847 | 1.5554 | 1.7667 | 4.5904 | 4.8967 | 4.9569 |
| (0.25, 0, 0.5) | 1.4089 | 1.5373 | 1.7664 | 4.5992 | 4.9014 | 4.9475 |
| (0.25, 0.333, 0.25) | 1.3624 | 1.5641 | 1.7651 | 4.5871 | 4.8921 | 4.9469 |
| (0.25, 0.167, 0.25) | 1.3598 | 1.5637 | 1.7628 | 4.5914 | 4.8968 | 4.9474 |
| (0.25, 0.333, 0) | 1.3551 | 1.5684 | 1.7609 | 4.5871 | 4.8948 | 4.9556 |
| (0.25, 0, 0) | 1.3304 | 1.5814 | 1.7600 | 4.5989 | 4.9013 | 4.9624 |
| (0.5, 0.333, −0.25) | 1.3726 | 1.5780 | 1.7590 | 4.6314 | 4.8276 | 4.9703 |
| (0.375, 0.167, 0) | 1.3613 | 1.6017 | 1.7584 | 4.6322 | 4.8464 | 4.9720 |
| (0.5, 0.333, 0.5) | 1.3771 | 1.5647 | 1.7583 | 4.6313 | 4.8266 | 4.9632 |
| (0.5, 0.333, 0) | 1.3513 | 1.5971 | 1.7568 | 4.6314 | 4.8230 | 4.9784 |
| (0.5, 0.333, 0.25) | 1.3518 | 1.5858 | 1.7562 | 4.6313 | 4.8217 | 4.9714 |
| (0.375, 0.5, 0) | 1.3420 | 1.5750 | 1.7561 | 4.6227 | 4.8425 | 4.9731 |
| (0.375, 0.5, −0.25) | 1.3614 | 1.5571 | 1.7544 | 4.6228 | 4.8512 | 4.9645 |
| (0.375, 0.167, 0.25) | 1.3772 | 1.5996 | 1.7535 | 4.6322 | 4.8380 | 4.9663 |
| (0.375, 0.5, 0.25) | 1.3645 | 1.5716 | 1.7528 | 4.6227 | 4.8403 | 4.9666 |
| (0.5, 0.5, 0.5) | 1.3735 | 1.5508 | 1.7520 | 4.6258 | 4.8306 | 4.9612 |
| (0.25, 0.333, 0.5) | 1.4019 | 1.5614 | 1.7515 | 4.5873 | 4.8974 | 4.9441 |
| (0.25, 0.167, 0) | 1.3473 | 1.5803 | 1.7511 | 4.5914 | 4.9000 | 4.9568 |
| (0.375, 0.167, −0.25) | 1.3788 | 1.5941 | 1.7511 | 4.6323 | 4.8488 | 4.9651 |
| (0.375, 0.5, 0.5) | 1.3846 | 1.5516 | 1.7510 | 4.6227 | 4.8493 | 4.9576 |
| (0.5, 0.5, 0.25) | 1.3589 | 1.5707 | 1.7504 | 4.6259 | 4.8262 | 4.9697 |
| (0.25, 0.167, 0.5) | 1.4069 | 1.5579 | 1.7488 | 4.5918 | 4.8980 | 4.9455 |
| (0.25, 0, −0.25) | 1.3824 | 1.5747 | 1.7484 | 4.5992 | 4.9003 | 4.9592 |
| (0.375, 0.333, 0) | 1.3553 | 1.5862 | 1.7484 | 4.6235 | 4.8435 | 4.9709 |
| (0.5, 0.5, 0) | 1.3476 | 1.5880 | 1.7484 | 4.6259 | 4.8223 | 4.9777 |
| (0.25, 0.333, −0.25) | 1.3949 | 1.5670 | 1.7468 | 4.5872 | 4.8990 | 4.9539 |
| (0.375, 0.167, 0.5) | 1.3945 | 1.5915 | 1.7460 | 4.6322 | 4.8401 | 4.9598 |
| (0.375, 0.333, −0.25) | 1.3749 | 1.5702 | 1.7450 | 4.6235 | 4.8511 | 4.9625 |
| (0.375, 0.333, 0.25) | 1.3665 | 1.5882 | 1.7422 | 4.6234 | 4.8369 | 4.9651 |
| (0.375, 0.333, 0.5) | 1.3865 | 1.5717 | 1.7390 | 4.6234 | 4.8446 | 4.9570 |
| (0.25, 0.167, −0.25) | 1.3927 | 1.5795 | 1.7352 | 4.5917 | 4.9006 | 4.9553 |

BoltzTraP2 returned 1.8301 eV for the valence band's top and 4.4807 eV for the conduction band's bottom. Their difference is a gap of 2.651 eV, against 2.666 eV in the run that relaxed the cell, which had rVV10 and other settings. A semilocal gap is too narrow, and a hybrid functional widens it by mixing in exact exchange. In separate runs in our DFT code, the dielectric-dependent hybrid of r²SCAN made this state's gap 2.539 eV wider than r²SCAN did, so for transport the two sides were moved that much further apart. That matters only for carriers that heat excites across it, and leaves the masses as they are.

A series can swing between its points, so 40 further k-points beside the edges were calculated and kept out of the fit:

| k | V1 calculated | V1 fitted | C1 calculated | C1 fitted |
| --- | --- | --- | --- | --- |
| (−0.004, 0.007, 0.018) | 1.7364 | 1.7365 | 4.4807 | 4.4807 |
| (0.02, −0.019, 0.013) | 1.7369 | 1.7370 | 4.4819 | 4.4820 |
| (0.012, 0.047, −0.048) | 1.7380 | 1.7383 | 4.4810 | 4.4811 |
| (0.051, −0.038, −0.088) | 1.7406 | 1.7412 | 4.4890 | 4.4891 |
| (−0.004, 0.007, 0.268) | 1.7698 | 1.7698 | 4.4809 | 4.4809 |
| (0.02, −0.019, 0.263) | 1.7709 | 1.7708 | 4.4821 | 4.4821 |
| (0.012, 0.047, 0.202) | 1.7628 | 1.7624 | 4.4811 | 4.4810 |
| (0.051, −0.038, 0.162) | 1.7578 | 1.7570 | 4.4890 | 4.4890 |
| (−0.004, 0.007, −0.482) | 1.7904 | 1.7904 | 4.4810 | 4.4810 |
| (0.02, −0.019, −0.487) | 1.7904 | 1.7904 | 4.4823 | 4.4823 |
| (0.012, 0.047, 0.452) | 1.7906 | 1.7906 | 4.4814 | 4.4814 |
| (0.051, −0.038, 0.412) | 1.7892 | 1.7894 | 4.4892 | 4.4893 |
| (−0.004, 0.174, 0.018) | 1.7564 | 1.7563 | 4.4812 | 4.4812 |
| (0.02, 0.148, 0.013) | 1.7505 | 1.7505 | 4.4815 | 4.4815 |
| (0.012, 0.214, −0.048) | 1.7625 | 1.7627 | 4.4813 | 4.4813 |
| (0.051, 0.129, −0.088) | 1.7441 | 1.7451 | 4.4874 | 4.4874 |
| (−0.004, 0.174, 0.268) | 1.7862 | 1.7862 | 4.4813 | 4.4813 |
| (0.02, 0.148, 0.263) | 1.7828 | 1.7828 | 4.4816 | 4.4816 |
| (0.012, 0.214, 0.202) | 1.7848 | 1.7847 | 4.4812 | 4.4813 |
| (0.051, 0.129, 0.162) | 1.7667 | 1.7660 | 4.4873 | 4.4873 |
| (−0.004, 0.341, −0.482) | 1.8184 | 1.8183 | 4.4825 | 4.4825 |
| (0.02, 0.315, −0.487) | 1.8130 | 1.8131 | 4.4827 | 4.4827 |
| (0.012, 0.381, 0.452) | 1.8232 | 1.8231 | 4.4826 | 4.4826 |
| (0.051, 0.295, 0.412) | 1.8090 | 1.8094 | 4.4878 | 4.4879 |
| (−0.004, −0.493, 0.018) | 1.8117 | 1.8117 | 4.4824 | 4.4824 |
| (0.02, 0.481, 0.013) | 1.8113 | 1.8113 | 4.4834 | 4.4834 |
| (0.012, −0.453, −0.048) | 1.8106 | 1.8106 | 4.4829 | 4.4829 |
| (0.051, 0.462, −0.088) | 1.8075 | 1.8075 | 4.4893 | 4.4894 |
| (−0.004, −0.493, 0.268) | 1.8218 | 1.8218 | 4.4826 | 4.4827 |
| (0.02, 0.481, 0.263) | 1.8230 | 1.8231 | 4.4836 | 4.4836 |
| (0.012, −0.453, 0.202) | 1.8165 | 1.8165 | 4.4831 | 4.4831 |
| (0.051, 0.462, 0.162) | 1.8164 | 1.8163 | 4.4894 | 4.4894 |
| (−0.004, −0.493, −0.482) | 1.8301 | 1.8300 | 4.4828 | 4.4828 |
| (0.02, 0.481, −0.487) | 1.8292 | 1.8291 | 4.4838 | 4.4838 |
| (0.012, −0.453, 0.452) | 1.8285 | 1.8284 | 4.4832 | 4.4833 |
| (0.051, 0.462, 0.412) | 1.8263 | 1.8263 | 4.4896 | 4.4897 |
| (0.121, −0.493, 0.268) | 1.8148 | 1.8149 | 4.5201 | 4.5201 |
| (0.145, 0.481, 0.263) | 1.8089 | 1.8089 | 4.5324 | 4.5324 |
| (0.137, −0.453, 0.202) | 1.8100 | 1.8098 | 4.5300 | 4.5299 |
| (0.176, 0.462, 0.162) | 1.7976 | 1.7973 | 4.5500 | 4.5499 |

Over all the bands, weighted by how near each level is to its edge, the root mean square miss is 0.3 meV. The series doesn't overshoot the calculated edges.

### Valleys and band edges

A valley is a minimum of a band's distance from the gap. Minima with a barrier of under 15 meV between them count as one valley, which is placed at a point of symmetry if it holds one, and its depth is that of its lowest point. These lie within 0.3 eV of their edge. Copies are those that symmetry makes, less any that are joined in that way, and more copies or bands hold more carriers at the same energy.

| Carriers | k | Depth (eV) | Copies | Bands |
| --- | --- | --- | --- | --- |
| holes | (0, 0.5, 0.5) | 0.000 | 1 | 1 |
| holes | (0.5, 0, 0) | 0.207 | 1 | 1 |
| electrons | (0, 0, 0) | 0.000 | 1 | 1 |

The highest valence band is 0.09 eV wide among the calculated points, and the lowest conduction band 0.17 eV.

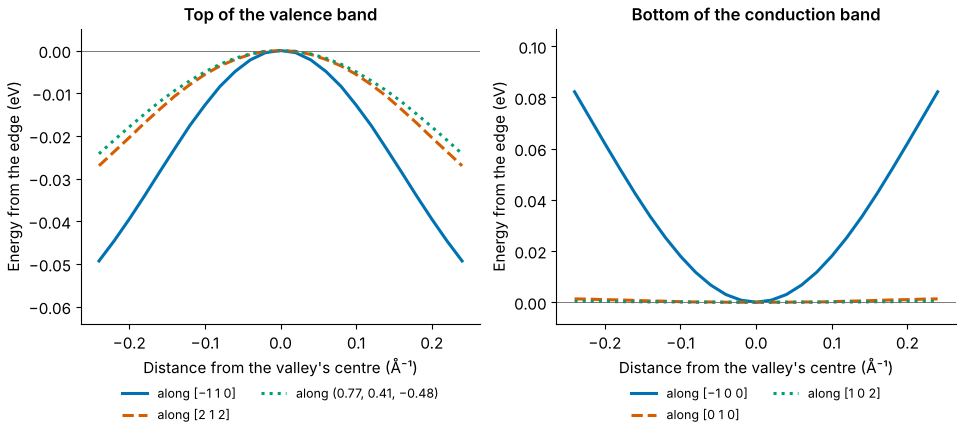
The interpolated bands of Ti2Sn3S7O28 (F2) near each edge, in r²SCAN, along the three principal axes of that side's conductivity. Thick lines are the band at the edge, and thin ones any of the next three that come into view. The two panels have their own scales.

The band at the holes' edge, in eV from that edge, through k = (0, 0.5, 0.5):

| Distance (Å⁻¹) | Along [−1 1 0] | Along [2 1 2] | Along (0.77, 0.41, −0.48) |
| --- | --- | --- | --- |
| −0.24 | −0.0493 | −0.0270 | −0.0242 |
| −0.22 | −0.0446 | −0.0237 | −0.0210 |
| −0.20 | −0.0395 | −0.0204 | −0.0179 |
| −0.18 | −0.0341 | −0.0170 | −0.0149 |
| −0.16 | −0.0285 | −0.0138 | −0.0120 |
| −0.14 | −0.0230 | −0.0107 | −0.0094 |
| −0.12 | −0.0176 | −0.0080 | −0.0071 |
| −0.10 | −0.0128 | −0.0056 | −0.0050 |
| −0.08 | −0.0084 | −0.0036 | −0.0032 |
| −0.06 | −0.0049 | −0.0021 | −0.0018 |
| −0.04 | −0.0022 | −0.0009 | −0.0008 |
| −0.02 | −0.0005 | −0.0002 | −0.0002 |
| 0.00 | 0.0000 | 0.0000 | 0.0000 |
| 0.02 | −0.0005 | −0.0002 | −0.0002 |
| 0.04 | −0.0022 | −0.0009 | −0.0008 |
| 0.06 | −0.0049 | −0.0021 | −0.0018 |
| 0.08 | −0.0084 | −0.0036 | −0.0032 |
| 0.10 | −0.0128 | −0.0056 | −0.0050 |
| 0.12 | −0.0176 | −0.0080 | −0.0071 |
| 0.14 | −0.0230 | −0.0107 | −0.0094 |
| 0.16 | −0.0285 | −0.0138 | −0.0120 |
| 0.18 | −0.0341 | −0.0170 | −0.0149 |
| 0.20 | −0.0395 | −0.0204 | −0.0179 |
| 0.22 | −0.0446 | −0.0237 | −0.0210 |
| 0.24 | −0.0493 | −0.0270 | −0.0242 |

Its rise is its mean move away from the gap at ±0.04 Å⁻¹, and a parabola has m/mₑ = 3.81 eV Å² × k² over that rise. These masses are the fitted series' at this one point, and the next section's average over all the warm carriers.

| Along | Rise (meV) | Mass (mₑ) |
| --- | --- | --- |
| [−1 1 0] | 2.20 | 2.8 |
| [2 1 2] | 0.90 | 6.8 |
| (0.77, 0.41, −0.48) | 0.80 | 7.6 |

The band at the electrons' edge, in eV from that edge, through k = (0, 0, 0):

| Distance (Å⁻¹) | Along [−1 0 0] | Along [0 1 0] | Along [1 0 2] |
| --- | --- | --- | --- |
| −0.24 | 0.0822 | 0.0013 | 0.0003 |
| −0.22 | 0.0721 | 0.0012 | 0.0003 |
| −0.20 | 0.0620 | 0.0010 | 0.0003 |
| −0.18 | 0.0521 | 0.0009 | 0.0002 |
| −0.16 | 0.0425 | 0.0007 | 0.0002 |
| −0.14 | 0.0335 | 0.0005 | 0.0001 |
| −0.12 | 0.0253 | 0.0004 | 0.0001 |
| −0.10 | 0.0180 | 0.0002 | 0.0001 |
| −0.08 | 0.0117 | 0.0001 | 0.0000 |
| −0.06 | 0.0067 | 0.0001 | 0.0000 |
| −0.04 | 0.0030 | 0.0000 | 0.0000 |
| −0.02 | 0.0008 | 0.0000 | 0.0000 |
| 0.00 | 0.0000 | 0.0000 | 0.0000 |
| 0.02 | 0.0008 | 0.0000 | 0.0000 |
| 0.04 | 0.0030 | 0.0000 | 0.0000 |
| 0.06 | 0.0067 | 0.0001 | 0.0000 |
| 0.08 | 0.0117 | 0.0001 | 0.0000 |
| 0.10 | 0.0180 | 0.0002 | 0.0001 |
| 0.12 | 0.0253 | 0.0004 | 0.0001 |
| 0.14 | 0.0335 | 0.0005 | 0.0001 |
| 0.16 | 0.0425 | 0.0007 | 0.0002 |
| 0.18 | 0.0521 | 0.0009 | 0.0002 |
| 0.20 | 0.0620 | 0.0010 | 0.0003 |
| 0.22 | 0.0721 | 0.0012 | 0.0003 |
| 0.24 | 0.0822 | 0.0013 | 0.0003 |

Its rises and masses are found in the same way.

| Along | Rise (meV) | Mass (mₑ) |
| --- | --- | --- |
| [−1 0 0] | 3.00 | 2.0 |
| [0 1 0] | 0.00 | flat |
| [1 0 2] | 0.00 | flat |

### Effective masses

The mass that counts for conduction averages over every valley and band that the carriers occupy. With one time τ between collisions, σ = ne²τ/m, so the calculated σ/τ and n give the tensor 1/m without any knowledge of τ.

For holes at 300 K, BoltzTraP2 returned these densities and conductivities, with σ/τ in 10¹⁶ S/(m s):

| Fermi level into the band (eV) | Holes per cm³ | xx | xy | xz | yy | yz | zz |
| --- | --- | --- | --- | --- | --- | --- | --- |
| −0.280 | 1.11×10¹⁶ | 0.0019 | −0.0013 | 0.0004 | 0.0032 | −0.0001 | 0.0015 |
| −0.260 | 2.41×10¹⁶ | 0.0041 | −0.0028 | 0.0010 | 0.0070 | −0.0002 | 0.0033 |
| −0.240 | 5.23×10¹⁶ | 0.0088 | −0.0060 | 0.0021 | 0.0151 | −0.0004 | 0.0073 |
| −0.220 | 1.13×10¹⁷ | 0.0191 | −0.0131 | 0.0045 | 0.0327 | −0.0010 | 0.0157 |
| −0.200 | 2.46×10¹⁷ | 0.0413 | −0.0284 | 0.0097 | 0.0709 | −0.0021 | 0.0341 |
| −0.180 | 5.33×10¹⁷ | 0.0895 | −0.0615 | 0.0211 | 0.1537 | −0.0045 | 0.0738 |
| −0.160 | 1.15×10¹⁸ | 0.1940 | −0.1333 | 0.0457 | 0.3330 | −0.0097 | 0.1599 |
| −0.140 | 2.50×10¹⁸ | 0.4199 | −0.2887 | 0.0989 | 0.7210 | −0.0209 | 0.3462 |
| −0.120 | 5.41×10¹⁸ | 0.9078 | −0.6244 | 0.2138 | 1.5587 | −0.0451 | 0.7486 |
| −0.100 | 1.17×10¹⁹ | 1.9559 | −1.3470 | 0.4607 | 3.3591 | −0.0963 | 1.6139 |
| −0.080 | 2.52×10¹⁹ | 4.1856 | −2.8894 | 0.9860 | 7.1914 | −0.2021 | 3.4580 |
| −0.060 | 5.37×10¹⁹ | 8.8294 | −6.1263 | 2.0813 | 15.1838 | −0.4087 | 7.3135 |

Between those rows, the 1.0×10¹⁷ holes per cm³ of a net doping of 10¹⁷ have this σ/τ, in the same unit:

```
    0.016814    -0.011555     0.003959
   -0.011555     0.028866    -0.000842
    0.003959    -0.000842     0.013860
```

Dividing by ne²/mₑ = 0.2818, also in that unit, gives 1/m in 1/mₑ:

```
    0.05967    -0.04101     0.01405
   -0.04101     0.10244    -0.00299
    0.01405    -0.00299     0.04919
```

Its principal masses are 7.8 along [−1 1 0], 19 along [2 1 2] and over 30 along (0.77, 0.41, −0.48). The conductivity mass of grains side by side is their harmonic mean, 14.2 mₑ. The Fermi level lies 0.223 eV from the edge, inside the gap, where one parabolic band of free electrons would hold 4.46×10¹⁵ per cm³. The density-of-states mass is therefore (1.00×10¹⁷/4.46×10¹⁵)^(2/3) = 7.95 mₑ.

With four different tenths of the k-points left out of the fit, though never the two at the edges, the conductivity mass is 14.21, 14.25, 14.20 and 14.21. Its largest change, 0.050 mₑ, is taken as the error from the sampling.

For electrons at 300 K, BoltzTraP2 returned these densities and conductivities, with σ/τ in 10¹⁶ S/(m s):

| Fermi level into the band (eV) | Electrons per cm³ | xx | xy | xz | yy | yz | zz |
| --- | --- | --- | --- | --- | --- | --- | --- |
| −0.280 | 1.25×10¹⁶ | 0.0127 | −0.0001 | 0.0000 | 0.0001 | 0.0000 | 0.0000 |
| −0.260 | 2.70×10¹⁶ | 0.0275 | −0.0001 | 0.0000 | 0.0001 | 0.0000 | 0.0000 |
| −0.240 | 5.86×10¹⁶ | 0.0596 | −0.0003 | −0.0001 | 0.0003 | 0.0000 | 0.0000 |
| −0.220 | 1.27×10¹⁷ | 0.1292 | −0.0005 | −0.0001 | 0.0006 | 0.0000 | 0.0000 |
| −0.200 | 2.75×10¹⁷ | 0.2801 | −0.0012 | −0.0003 | 0.0013 | 0.0000 | 0.0000 |
| −0.180 | 5.96×10¹⁷ | 0.6069 | −0.0025 | −0.0006 | 0.0029 | 0.0000 | 0.0000 |
| −0.160 | 1.29×10¹⁸ | 1.3144 | −0.0055 | −0.0013 | 0.0063 | 0.0000 | 0.0001 |
| −0.140 | 2.79×10¹⁸ | 2.8439 | −0.0119 | −0.0029 | 0.0135 | 0.0000 | 0.0002 |
| −0.120 | 6.04×10¹⁸ | 6.1402 | −0.0257 | −0.0062 | 0.0293 | 0.0000 | 0.0003 |
| −0.100 | 1.30×10¹⁹ | 13.1973 | −0.0552 | −0.0134 | 0.0630 | 0.0001 | 0.0007 |
| −0.080 | 2.77×10¹⁹ | 28.0935 | −0.1172 | −0.0286 | 0.1346 | 0.0002 | 0.0016 |
| −0.060 | 5.82×10¹⁹ | 58.6242 | −0.2431 | −0.0596 | 0.2833 | 0.0004 | 0.0032 |

Between those rows, the 1.0×10¹⁷ electrons per cm³ of a net doping of 10¹⁷ have this σ/τ, in the same unit:

```
    0.101808    -0.000427    -0.000104
   -0.000427     0.000484     0.000001
   -0.000104     0.000001     0.000006
```

Dividing by ne²/mₑ = 0.2818, also in that unit, gives 1/m in 1/mₑ:

```
    0.36128    -0.00152    -0.00037
   -0.00152     0.00172     0.00000
   -0.00037     0.00000     0.00002
```

Its principal masses are 2.8 along [1 0 0], over 30 along [0 1 0] and over 30 along [1 0 2]. The conductivity mass of grains side by side is their harmonic mean, 8.26 mₑ. The Fermi level lies 0.226 eV from the edge, inside the gap, where one parabolic band of free electrons would hold 3.98×10¹⁵ per cm³. The density-of-states mass is therefore (1.00×10¹⁷/3.98×10¹⁵)^(2/3) = 8.58 mₑ.

With four different tenths of the k-points left out of the fit, though never the two at the edges, the conductivity mass is 8.264, 8.274, 8.270 and 8.266. Its largest change, 0.010 mₑ, is taken as the error from the sampling. BoltzTraP2's four fits and sums, for both carriers, took 17 s on 4 CPUs (AMD EPYC).

Hotter carriers reach further from the edge, where a band is no longer a parabola and other valleys begin:

| Carriers | T (K) | Lightest | Middle | Heaviest | Conductivity mass | Density-of-states mass |
| --- | --- | --- | --- | --- | --- | --- |
| holes | 300 | 7.78 | 18.6 | over 30 | 14.2 | 7.95 |
| holes | 600 | 15.2 | over 30 | over 30 | 27.8 | 7.10 |
| holes | 900 | 23.3 | over 30 | over 30 | over 30 | 6.08 |
| electrons | 300 | 2.77 | over 30 | over 30 | 8.26 | 8.58 |
| electrons | 600 | 4.14 | over 30 | over 30 | 12.3 | 5.97 |
| electrons | 900 | 6.02 | over 30 | over 30 | 17.8 | 4.92 |

### The undoped crystal

A band holds carriers as N = 2(m kT/2πħ²)^(3/2) levels at its edge would, with m the density-of-states mass above. Heat then excites nᵢ = √(N_c N_v) exp(−E_g/2kT) of each kind. The gap is 2.651 + 2.539 = 5.190 eV, with the correction from the dielectric-dependent hybrid of r²SCAN, and is kept at its value for atoms at rest. Hybrids differ in how much exact exchange they mix in, and so in the gap. In the calculation of this polymorph's optics, HSE06 widens it by 3.691 − 2.666 = 1.025 eV. That would multiply nᵢ at 300 K by exp((2.539 − 1.025) eV/2kT), which is about 5.2×10¹², and shows how uncertain nᵢ is.

| T (K) | N_c (per cm³) | N_v (per cm³) | E_g/2kT | nᵢ (per cm³) | Fermi level above the valence top (eV) |
| --- | --- | --- | --- | --- | --- |
| 300 | 6.30×10²⁰ | 5.63×10²⁰ | 100.37 | 1.53×10⁻²³ | 2.593 |
| 600 | 1.03×10²¹ | 1.34×10²¹ | 50.19 | 0.189 | 2.602 |
| 900 | 1.42×10²¹ | 1.96×10²¹ | 33.46 | 4.92×10⁶ | 2.607 |

### Limits

A mass's error bar is its largest change when a tenth of the k-points is left out of the fit. That covers the sampling alone, and not the functional or the model. No Boltzmann mobility is given for holes. The holes' conductivity mass is over 3 electron masses, so they would go only about an atomic spacing between collisions, and band transport doesn't describe them. No Boltzmann mobility is given for electrons. The electrons' conductivity mass is over 3 electron masses, so they would go only about an atomic spacing between collisions, and band transport doesn't describe them. Whether the crystal can be doped is a question for its defects.
